# Simulated properties of LaYb2Ge3F19, polymorph S25

The nominal charges in LaYb2Ge3F19 are La +3, Yb +2, Ge +4 and F -1. A structure search gave the polymorphs and their orderings their names. “The learned potential” is the interatomic potential of that search. Our DFT code, like VASP, is a plane-wave DFT code. r²SCAN+EpsX is a hybrid whose share of exact exchange is set by the crystal's calculated ε∞. These logs supplement a report on the compound, whose other calculations supply the inputs that aren't derived here.

S25, an ordered state, as partly relaxed in r²SCAN+rVV10 with no U, in fractional coordinates:
P1; a 5.311, b 7.819, c 9.096, α 107.3, β 106.2, γ 95.5
La 0.343 0.419 0.527
Yb 0.696 0.510 0.238
Yb 0.180 0.078 0.016
Ge 0.796 0.042 0.324
Ge 0.497 0.952 0.690
Ge 0.041 0.528 0.923
F 0.531 0.266 0.028
F 0.086 0.123 0.503
F 0.852 0.596 0.061
F 0.699 0.567 0.485
F 0.014 0.987 0.201
F 0.866 0.274 0.312
F 0.732 0.443 0.756
F 0.407 0.720 0.695
F 0.118 0.588 0.370
F 0.075 0.752 0.908
F 0.747 0.989 0.896
F 0.008 0.306 0.948
F 0.214 0.004 0.775
F 0.751 0.824 0.344
F 0.515 0.970 0.140
F 0.590 0.133 0.441
F 0.345 0.600 0.095
F 0.336 0.313 0.246
F 0.215 0.449 0.781
La has 9 F at 2.30–2.73 Å; Yb has 8 F at 2.15–2.39 Å; Ge has 3 or 6 F at 1.77–1.90 Å.
By those neighbours, no two La share an anion; the Yb polyhedra share edges with one another and form isolated groups; no two Ge share an anion. All the bonds between cations and anions together form a three-dimensional network.

A calculation below may use another cell or other axes, or relax the structure again.

## Magnetism of LaYb2Ge3F19, polymorph S25

These runs look for the magnetic ground state. They fix a Hubbard U, try several fillings of the open shells, and go on to compare spin orders where there are any to compare.

Starting structure, polymorph S25, from a relaxation in r²SCAN+rVV10 that didn't meet its tolerances
atoms  volume (Å³ an atom)
25     13.583

Our DFT code, linear response in r²SCAN+U, polymorph S25, in a first state, with U in = Yb 4.0 eV, cell repeated 2×1×1
Crystal: 50 atoms, lattice volume = 679.130 Å³
Yb (atom 23 and its equivalents): n₀ = 12.9804, χ₀ = -0.0091 eV⁻¹, χ = -0.0089 eV⁻¹, U = 1.931 eV
Yb (atom 24 and its equivalents): n₀ = 12.9788, χ₀ = -0.0092 eV⁻¹, χ = -0.0091 eV⁻¹, U = 2.052 eV

Mean energy of the shell's filled levels (eV), polymorph S25, and the U at which r²SCAN+U meets HSE06: U in + (HSE06 − at U in) / (at U in + 1 − at U in)
element  measured from                      HSE06  at U in  at U in + 1  U (eV)
Yb       the mean of the filled F p levels  0.17   -0.207   -0.751       3.31

Our DFT code, linear response in r²SCAN+U, polymorph S25, in the lowest state of the search below, with U in = Yb 3.31 eV, cell repeated 2×1×1
Crystal: 50 atoms, lattice volume = 679.130 Å³
Yb (atom 23 and its equivalents): n₀ = 12.9822, χ₀ = -0.0105 eV⁻¹, χ = -0.0104 eV⁻¹, U = 1.055 eV
Yb (atom 24 and its equivalents): n₀ = 12.9806, χ₀ = -0.0110 eV⁻¹, χ = -0.0109 eV⁻¹, U = 1.050 eV

Mean energy of the shell's filled levels (eV), polymorph S25, and the U at which r²SCAN+U meets HSE06: U in + (HSE06 − at U in) / (at U in + 1 − at U in)
element  measured from                      HSE06  at U in  at U in + 1  U (eV)
Yb       the mean of the filled F p levels  0.17   0.174    -0.378       3.32

U by element, polymorph S25. The U used comes from the state before the last search, as the mean over that element's sites, and the last column is how far it moves when recalculated in that search's lowest state
element  U used (eV)  from              change (eV)
Yb       3.31         matched to HSE06  0.01

Occupation-matrix control in r²SCAN+U, polymorph S25, Yb with 13 electrons: 12 of 12 starts converged (its two orbital bases give 11 distinct high-spin fillings), and the lowest 10 are listed.

start                                                                                     above lowest (eV an ion)  gap (eV)  moments (μB)
↑ z3 xz2 yz2 z(x2-y2) xyz x(x2-3y2) y(3x2-y2), ↓ z3 xz2 yz2 z(x2-y2) xyz y(3x2-y2)        0.0000                    1.87      Yb +0.99,+0.99
↑ x3 y3 z3 x(y2-z2) y(z2-x2) z(x2-y2) xyz, ↓ y3 z3 x(y2-z2) y(z2-x2) z(x2-y2) xyz         0.0000                    1.87      Yb +0.99,+0.99
↑ z3 xz2 yz2 z(x2-y2) xyz x(x2-3y2) y(3x2-y2), ↓ z3 xz2 yz2 z(x2-y2) xyz x(x2-3y2)        0.0000                    1.87      Yb +0.99,+0.99
↑ x3 y3 z3 x(y2-z2) y(z2-x2) z(x2-y2) xyz, ↓ x3 y3 z3 x(y2-z2) z(x2-y2) xyz               0.0000                    1.87      Yb +0.99,+0.99
↑ x3 y3 z3 x(y2-z2) y(z2-x2) z(x2-y2) xyz, ↓ x3 z3 x(y2-z2) y(z2-x2) z(x2-y2) xyz         0.0000                    1.87      Yb +0.99,+0.99
↑ x3 y3 z3 x(y2-z2) y(z2-x2) z(x2-y2) xyz, ↓ x3 y3 z3 x(y2-z2) y(z2-x2) z(x2-y2) xyz      0.0000                    1.87      Yb +0.99,+0.99
↑ x3 y3 z3 x(y2-z2) y(z2-x2) z(x2-y2) xyz, ↓ x3 y3 z3 x(y2-z2) y(z2-x2) z(x2-y2)          0.0011                    1.87      Yb +0.99,+0.99
↑ x3 y3 z3 x(y2-z2) y(z2-x2) z(x2-y2) xyz, ↓ x3 y3 z3 x(y2-z2) y(z2-x2) xyz               0.0174                    1.86      Yb +0.99,+0.99
↑ z3 xz2 yz2 z(x2-y2) xyz x(x2-3y2) y(3x2-y2), ↓ z3 xz2 z(x2-y2) xyz x(x2-3y2) y(3x2-y2)  0.0537                    1.82      Yb +0.99,+0.99
↑ x3 y3 z3 x(y2-z2) y(z2-x2) z(x2-y2) xyz, ↓ x3 y3 z3 y(z2-x2) z(x2-y2) xyz               0.0659                    1.79      Yb +0.99,+0.99

The routes to the ground state at that U, polymorph S25. Each is named for its start, which the run is free to leave. The fillings tried have the nominal charge's count of electrons, or one within an electron of it. Where none of them beat the state that the search began with, an element's lowest filling is that state's
route                          E (eV)         gap (eV)  moments (μB)
lowest of all                  -62198.6993    1.869     Yb +0.99,+0.99
each element's lowest filling  -62198.69929   1.861     Yb +0.99,+0.99
Our code's search              -62198.6993    1.869     Yb +0.99,+0.99
U-ramping                      not converged            none

Unlike fillings after relaxation of the cell and atoms in r²SCAN+U+D4, polymorph S25. The spin orders are calculated on filling 2
state      atoms  volume (Å³ an atom)  space group  E (eV)        gap (eV)  moments (μB)
filling 1  25     13.872               P1           -62199.99427  1.861     Yb +0.99,+0.99
filling 2  25     13.873               P1           -62199.99427  1.861     Yb +0.99,+0.99

The primitive cell to which the supercells and wavevectors below refer, and its spins, polymorph S25
a =   5.3511  -0.0240  -0.0107  (Å; length 5.351)
b =  -0.7686   7.8052   0.0259  (Å; length 7.843)
c =  -2.6007  -2.9599   8.3033  (Å; length 9.191)
element  fractional position   moment (μB)
Yb       0.6957 0.5089 0.2357  +0.99
Yb       0.1784 0.0792 0.0195  +0.99

Collinear spin orders in r²SCAN+U, polymorph S25: the lowest 14 of 14, each against parallel spins in its own supercell (rows of the matrix on the primitive cell)
supercell    spins   above parallel (meV a primitive cell)  gap (eV)
102/012/003  uuuudd  -0.026                                 1.85
101/011/002  uudd    -0.022                                 1.85
102/012/003  ududdu  -0.013                                 1.85
101/011/002  uddu    -0.013                                 1.85
101/010/002  uudd    -0.003                                 1.85
100/011/002  uudd    -0.001                                 1.84
100/020/001  uudd    -0.001                                 1.84
100/010/002  uudd    0.001                                  1.85
101/010/002  uddu    0.011                                  1.85
100/010/003  ududdu  0.011                                  1.85
100/010/002  uddu    0.011                                  1.85
100/010/001  ud      0.011                                  1.85
100/011/002  uddu    0.013                                  1.84
100/020/001  uddu    0.013                                  1.84

The order that is called the lowest from here on, polymorph S25
uu in 100/010/001
It lies 0.026 meV a primitive cell above uuuudd in 102/012/003, and is taken because a near-tie goes to the earlier supercell in a fixed list, and to parallel spins.

Heisenberg fit, E = −Σ J s·s′ over pairs of unit spins within 7.0 Å, polymorph S25: 14 orders, rms energy 0.013 meV, rms miss of an order that is left out 0.011 meV
pair   distance (Å)  pairs a cell  J (meV)         error (meV)
Yb–Yb  3.75–3.75     1             0.005           0.002
Yb–Yb  4.77–4.77     1             -0.000          0.002
Yb–Yb  5.35–5.35     2             -0.003          0.001
Yb–Yb  6.02–6.03     2             not determined
Yb–Yb  6.85–6.85     1             not determined

Our DFT code, HSE06, polymorph S25, the lowest order, run in supercell 100/010/002
Crystal: 50 atoms, lattice volume = 693.636 Å³
Magnetization: 4.0000 μB (236.0000 up, 232.0000 down)
Absolute magnetization: 4.1068 μB (∫|ρ↑−ρ↓|, with the PAW one-centre terms)
E sigma→0 (E₀):  -124222.333299 eV

Our DFT code, HSE06, polymorph S25, a rival (uudd in 100/010/002), run in supercell 100/010/002
Crystal: 50 atoms, lattice volume = 693.636 Å³
Magnetization: 0.0000 μB (234.0000 up, 234.0000 down)
Absolute magnetization: 4.1067 μB (∫|ρ↑−ρ↓|, with the PAW one-centre terms)
E sigma→0 (E₀):  -124222.333299 eV

That rival above the lowest order, polymorph S25. It is the closest among the orders that fit one supercell with the lowest, kept their moments before the hybrid and differ from it in the fitted pairs' alignments. The hybrid's difference is rounded to a hundredth of a meV
functional  meV a primitive cell
r²SCAN+U    0.001
HSE06       0.000
other orders that lie below that rival in r²SCAN+U and weren't run in HSE06: 7, the nearest within 0.001 meV of the lowest

No Monte Carlo for polymorph S25, as the fit doesn't determine the couplings: the orders' rms energy is under a tenth of a meV
range of the orders' energies, a spin, over k_B (K): 0.231

The lowest order after its own relaxation in r²SCAN+U+D4, polymorph S25
state         atoms  volume (Å³ an atom)  space group  E (eV)        gap (eV)  moments (μB)
lowest order  25     13.873               P1           -62199.99427  1.861     Yb +0.99,+0.99



Our DFT code, the lowest of the runs with spin–orbit coupling, polymorph S25. Fully relativistic potentials give this energy a zero of its own.
r²SCAN+U gives a shell that isn't half full too little orbital moment, in an f shell by several times, so its orbital and total moments here are unreliable
Magnetization: |M| = 0.0016 μB,  M = (-0.0003, -0.0003, -0.0016) μB
E sigma→0 (E₀):  -62128.132750 eV
--- Hubbard shell moments (per corrected site; Tr N in electrons; μ in μ_B) ---
  shell 0 (Yb): Tr N=12.9825  μ_S=(+0.1190, +0.5339, +0.7011)  μ_L=(+0.0721, +0.3484, +0.4479)  μ=(+0.1912, +0.8823, +1.1490)
  shell 1 (Yb): Tr N=12.9807  μ_S=(-0.1193, -0.5350, -0.7035)  μ_L=(-0.0677, -0.3553, -0.4715)  μ=(-0.1871, -0.8903, -1.1750)

Our DFT code, high-frequency dielectric tensor by linear response in HSE06, polymorph S25, and the hybrid's share of exact exchange
  2.232    0.017    0.022
  0.017    2.228    0.014
  0.022    0.014    2.256
3 / trace = 3 / 6.716 = 0.447

On the structure relaxed in r2SCAN+EpsX+D4, polymorph S25 (25 atoms, P1, 13.59 Å³ an atom). The gaps are between the points of a coarse k-mesh, and so are upper limits
method and order              E (eV)        gap (eV)  net moment (μB)  moments (μB)
r2SCAN+EpsX+D4, lowest order  -62166.91352  9.364     2.0              Yb +1.00,+1.00
HSE06+D4, lowest order        -62113.73898  3.808     2.0              Yb +0.99,+0.99

The lowest order's own cell after that relaxation, and its moments over 0.3 μB, polymorph S25
a =   5.3127  -0.0190  -0.0080  (Å; length 5.313)
b =  -0.7562   7.7385   0.0154  (Å; length 7.775)
c =  -2.5806  -2.9477   8.2650  (Å; length 9.146)
element  fractional position   moment (μB)
Yb       0.6962 0.5100 0.2370  +1.00
Yb       0.1765 0.0783 0.0192  +1.00

### Limits

An order is the lowest only among the collinear ones that were tried, and on the one state of the open shells that they started from. Any temperature is for classical spins with fitted couplings. For an open f shell that isn't half filled, those leave out the shell's large anisotropy, and the temperature is no prediction.

## Thermal expansion and heat capacity of polymorph S25

The phonons here are calculated in the learned interatomic potential that was used for the structure search.

A harmonic crystal doesn't expand. A real one does because its frequencies change with strain, so that straining it can lower the phonons' free energy at the cost of some elastic energy. Two routes are taken. The first expands to first order about the static structure, which gives every direction. The second finds the least of the free energy over several volumes, which also gives the bulk modulus against temperature, but it keeps the static shape of the cell at each volume. Neither includes the change of frequency that the phonons' own amplitudes bring.

### Polymorph S25

The structure (P1, 25 atoms) was taken from DFT and relaxed again in the learned potential, since phonons need a structure at rest in the forces that are used. Its volume went from 13.583 to 13.797 Å³ per atom, a change of 1.6%, and the furthest that an atom moved within the cell was 0.123 Å. The conventional cell is then a = 5.364, b = 7.866 and c = 9.124 Å, with α = 107.5°, β = 106.6° and γ = 95.4°.

The force constants come from moving each of the 25 atoms of the primitive cell by ±0.02 Å along three axes, in a supercell of 3200 atoms whose shortest repeat is 36.8 Å. On a mesh of 12×8×8 wave vectors, which avoids Γ, the frequencies reach 20.71 THz and average 8.86 THz. The lowest is 0.21 THz, so none is imaginary.

The mesh's modes are spread as follows, per atom of the crystal. Each mode is divided among the elements by their shares of its kinetic energy.

| Frequency (THz) | All | F | Ge | La | Yb |
| --- | --- | --- | --- | --- | --- |
| 0.00 to 0.69 | 0.0057 | 0.0019 | 0.0014 | 0.0007 | 0.0017 |
| 0.69 to 1.38 | 0.0516 | 0.0173 | 0.0148 | 0.0058 | 0.0137 |
| 1.38 to 2.07 | 0.1138 | 0.0435 | 0.0275 | 0.0119 | 0.0309 |
| 2.07 to 2.76 | 0.1648 | 0.0830 | 0.0320 | 0.0141 | 0.0357 |
| 2.76 to 3.45 | 0.1883 | 0.1121 | 0.0289 | 0.0147 | 0.0326 |
| 3.45 to 4.14 | 0.1866 | 0.1114 | 0.0249 | 0.0184 | 0.0318 |
| 4.14 to 4.83 | 0.1829 | 0.1160 | 0.0206 | 0.0155 | 0.0307 |
| 4.83 to 5.52 | 0.1577 | 0.1091 | 0.0160 | 0.0132 | 0.0195 |
| 5.52 to 6.21 | 0.0978 | 0.0779 | 0.0050 | 0.0068 | 0.0081 |
| 6.21 to 6.90 | 0.0935 | 0.0849 | 0.0026 | 0.0024 | 0.0036 |
| 6.90 to 7.59 | 0.1945 | 0.1789 | 0.0069 | 0.0034 | 0.0053 |
| 7.59 to 8.28 | 0.1204 | 0.1050 | 0.0077 | 0.0016 | 0.0062 |
| 8.28 to 8.97 | 0.0769 | 0.0636 | 0.0076 | 0.0029 | 0.0028 |
| 8.97 to 9.67 | 0.0857 | 0.0747 | 0.0062 | 0.0015 | 0.0034 |
| 9.67 to 10.36 | 0.1984 | 0.1733 | 0.0213 | 0.0015 | 0.0023 |
| 10.36 to 11.05 | 0.1684 | 0.1349 | 0.0289 | 0.0017 | 0.0030 |
| 11.05 to 11.74 | 0.1577 | 0.1246 | 0.0280 | 0.0020 | 0.0030 |
| 11.74 to 12.43 | 0.0647 | 0.0534 | 0.0086 | 0.0006 | 0.0021 |
| 12.43 to 13.12 | 0.0554 | 0.0522 | 0.0014 | 0.0003 | 0.0015 |
| 13.12 to 13.81 | 0.0689 | 0.0649 | 0.0029 | 0.0003 | 0.0007 |
| 13.81 to 14.50 | 0.0558 | 0.0527 | 0.0026 | 0.0001 | 0.0004 |
| 14.50 to 15.19 | 0.0759 | 0.0746 | 0.0011 | 0.0001 | 0.0002 |
| 15.19 to 15.88 | 0.0462 | 0.0446 | 0.0014 | 0.0001 | 0.0001 |
| 15.88 to 16.57 | 0.0255 | 0.0242 | 0.0012 | 0.0000 | 0.0001 |
| 16.57 to 17.26 | 0.0346 | 0.0302 | 0.0042 | 0.0001 | 0.0001 |
| 17.26 to 17.95 | 0.0146 | 0.0120 | 0.0025 | 0.0000 | 0.0000 |
| 17.95 to 18.64 | 0.1152 | 0.0891 | 0.0260 | 0.0000 | 0.0001 |
| 18.64 to 19.33 | 0.0392 | 0.0312 | 0.0079 | 0.0001 | 0.0001 |
| 19.33 to 20.02 | 0.0621 | 0.0506 | 0.0113 | 0.0001 | 0.0001 |
| 20.02 to 20.71 | 0.0971 | 0.0882 | 0.0085 | 0.0001 | 0.0002 |

#### Heat capacity and entropy

With x = hν/kT, a mode adds k·x²eˣ/(eˣ − 1)² to the heat capacity, k[x/(eˣ − 1) − ln(1 − e⁻ˣ)] to the entropy, and hν/2 + kT ln(1 − e⁻ˣ) to the free energy. These are averaged over the mesh, and given per atom. The mean square frequency is 106.80 THz², which corresponds to a Debye temperature of (h/k)·√(5⟨ν²⟩/3) = 640 K.

| T (K) | Free energy (meV) | Energy (meV) | Entropy (k) | Cv (k) | Cv (J/(g K)) |
| --- | --- | --- | --- | --- | --- |
| 0 | 54.93 | 54.93 | 0.0000 | 0.0000 | 0.0000 |
| 30 | 54.86 | 55.11 | 0.0964 | 0.2223 | 0.0434 |
| 40 | 54.74 | 55.37 | 0.1805 | 0.3708 | 0.0724 |
| 50 | 54.55 | 55.75 | 0.2795 | 0.5218 | 0.1020 |
| 75 | 53.65 | 57.27 | 0.5599 | 0.8796 | 0.1719 |
| 100 | 52.12 | 59.51 | 0.8577 | 1.1989 | 0.2342 |
| 125 | 49.95 | 62.40 | 1.1557 | 1.4750 | 0.2882 |
| 150 | 47.15 | 65.84 | 1.4458 | 1.7081 | 0.3337 |
| 200 | 39.73 | 74.01 | 1.9890 | 2.0625 | 0.4030 |
| 250 | 30.09 | 83.45 | 2.4769 | 2.3041 | 0.4502 |
| 300 | 18.46 | 93.76 | 2.9126 | 2.4700 | 0.4826 |
| 350 | 5.06 | 104.66 | 3.3026 | 2.5862 | 0.5053 |
| 400 | −9.94 | 115.99 | 3.6536 | 2.6697 | 0.5216 |
| 450 | −26.38 | 127.64 | 3.9718 | 2.7311 | 0.5336 |
| 500 | −44.13 | 139.51 | 4.2621 | 2.7774 | 0.5427 |
| 600 | −83.12 | 163.74 | 4.7745 | 2.8408 | 0.5550 |
| 700 | −126.21 | 188.40 | 5.2157 | 2.8809 | 0.5629 |
| 800 | −172.86 | 213.35 | 5.6022 | 2.9077 | 0.5681 |
| 900 | −222.64 | 238.49 | 5.9458 | 2.9265 | 0.5718 |
| 1000 | −275.23 | 263.77 | 6.2549 | 2.9401 | 0.5744 |

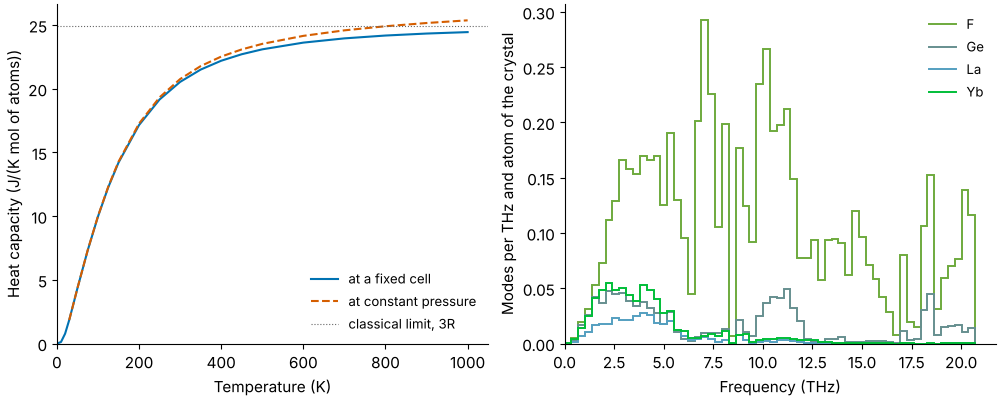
The lattice's heat capacity in S25 (left), and the density of the phonons from which it comes, divided among the elements by their shares of each mode's kinetic energy (right).

#### Stiffness

The cell was strained by ±0.6% in each of the six Voigt directions, with shears as engineering strains, and its atoms were relaxed each time. x, y and z are the Cartesian axes in which the conventional cell's unit vectors are a = (1.000, 0.000, 0.000), b = (−0.094, 0.996, 0.000), c = (−0.285, −0.330, 0.900). Stresses are in GPa, and positive in tension.

| Strain | xx | yy | zz | yz | xz | xy | Energy (meV/atom) | Largest shift (Å) |
| --- | --- | --- | --- | --- | --- | --- | --- | --- |
| +xx | 0.366 | 0.083 | 0.204 | −0.026 | 0.042 | −0.018 | 0.099 | 0.021 |
| −xx | −0.379 | −0.085 | −0.214 | 0.025 | −0.040 | 0.016 | 0.101 | 0.022 |
| +yy | 0.083 | 0.553 | 0.222 | 0.027 | 0.023 | −0.030 | 0.145 | 0.033 |
| −yy | −0.085 | −0.598 | −0.242 | −0.040 | −0.021 | 0.037 | 0.153 | 0.036 |
| +zz | 0.202 | 0.230 | 0.357 | −0.014 | 0.060 | 0.048 | 0.092 | 0.042 |
| −zz | −0.215 | −0.234 | −0.357 | 0.010 | −0.062 | −0.050 | 0.092 | 0.042 |
| +yz | −0.027 | 0.032 | −0.012 | 0.162 | −0.007 | 0.019 | 0.046 | 0.012 |
| −yz | 0.024 | −0.036 | 0.013 | −0.164 | 0.007 | −0.019 | 0.046 | 0.012 |
| +xz | 0.039 | 0.021 | 0.058 | −0.006 | 0.234 | −0.062 | 0.064 | 0.019 |
| −xz | −0.043 | −0.023 | −0.063 | 0.008 | −0.236 | 0.063 | 0.065 | 0.018 |
| +xy | −0.017 | −0.034 | 0.048 | 0.020 | −0.062 | 0.156 | 0.044 | 0.012 |
| −xy | 0.016 | 0.033 | −0.050 | −0.019 | 0.063 | −0.155 | 0.044 | 0.012 |

Each column of the stiffness is the difference between two such stresses over 0.012. So C₁₁ = (0.366 − (−0.379))/0.012 = 62.0 GPa. Making the matrix symmetric and giving it the relaxed structure's symmetry changes no entry by more than 0.1 GPa.

| C (GPa) | xx | yy | zz | yz | xz | xy |
| --- | --- | --- | --- | --- | --- | --- |
| xx | 62.0 | 14.1 | 34.8 | −4.3 | 6.8 | −2.8 |
| yy | 14.1 | 95.9 | 38.7 | 5.6 | 3.7 | −5.5 |
| zz | 34.8 | 38.7 | 59.5 | −2.1 | 10.1 | 8.1 |
| yz | −4.3 | 5.6 | −2.1 | 27.2 | −1.2 | 3.2 |
| xz | 6.8 | 3.7 | 10.1 | −1.2 | 39.2 | −10.5 |
| xy | −2.8 | −5.5 | 8.1 | 3.2 | −10.5 | 25.9 |

Its least eigenvalue is 9.5 GPa, so it resists every strain. Its inverse is the compliance S, and one over the sum of S's upper left nine entries is the static bulk modulus under even pressure, 40.8 GPa.

#### Grüneisen parameters

The force constants were calculated again in each of the twelve strained cells. A mode with eigenvector e and angular frequency ω then has γᵢ = −⟨e|∂D/∂εᵢ|e⟩/(2ω²) = −∂ln ω/∂εᵢ, where D is the dynamical matrix, and its volume parameter is the mean of γ along x, y and z. The optical modes at Γ are these. Modes within 0.005 THz share their mean. No separate long-range electric term is added to the phonons, so the splitting of longitudinal from transverse optical modes is missing at Γ and rough near it.

| Mode | THz | Mostly | γ xx | γ yy | γ zz | γ volume |
| --- | --- | --- | --- | --- | --- | --- |
| 4 | 1.39 | Ge 42% | −0.11 | −4.83 | 2.36 | −0.86 |
| 5 | 1.96 | F 71% | −0.44 | 0.86 | −2.20 | −0.59 |
| 6 | 2.10 | F 59% | −0.81 | 1.71 | −2.49 | −0.53 |
| 7 | 2.22 | F 50% | 1.89 | 1.58 | 0.88 | 1.45 |
| 8 | 2.60 | F 50% | 0.79 | 2.49 | −0.06 | 1.07 |
| 9 | 2.67 | F 53% | 0.98 | 0.84 | 1.91 | 1.24 |
| 10 | 2.99 | F 63% | 1.49 | 1.45 | 0.63 | 1.19 |
| 11 | 3.07 | F 86% | 0.96 | 0.85 | 0.22 | 0.68 |
| 12 | 3.14 | F 53% | −0.11 | 1.77 | −0.38 | 0.43 |
| 13 | 3.28 | F 56% | 0.69 | 2.05 | 0.46 | 1.07 |
| 14 | 3.47 | F 43% | 0.51 | 1.31 | 0.76 | 0.86 |
| 15 | 3.55 | F 75% | 0.92 | 2.25 | 0.88 | 1.35 |
| 16 | 3.73 | F 52% | 1.30 | 1.48 | 0.99 | 1.26 |
| 17 | 3.81 | F 55% | 0.04 | 2.00 | 0.47 | 0.83 |
| 18 | 4.07 | F 46% | 2.20 | 3.72 | 1.57 | 2.50 |
| 19 | 4.21 | F 59% | 0.70 | 1.06 | 0.51 | 0.76 |
| 20 | 4.48 | F 70% | 0.61 | 0.48 | 1.27 | 0.79 |
| 21 | 4.59 | F 61% | 1.04 | 0.76 | 1.04 | 0.95 |
| 22 | 4.64 | F 62% | 1.02 | 0.28 | 1.10 | 0.80 |
| 23 | 5.02 | F 64% | 1.24 | 0.96 | 2.01 | 1.40 |
| 24 | 5.09 | F 50% | 0.77 | 1.03 | 1.03 | 0.94 |
| 25 | 5.22 | F 84% | 0.86 | 0.93 | 0.62 | 0.81 |
| 26 | 5.26 | F 78% | 0.95 | 1.05 | 0.44 | 0.81 |
| 27 | 5.45 | F 64% | 1.22 | 1.40 | 1.41 | 1.34 |
| 28 | 6.01 | F 70% | 0.21 | 1.21 | 1.13 | 0.85 |
| 29 | 6.18 | F 84% | 0.73 | 1.11 | 0.62 | 0.82 |
| 30 | 6.57 | F 93% | 1.07 | 0.70 | 0.17 | 0.65 |
| 31 | 6.69 | F 94% | 1.21 | 1.46 | 0.88 | 1.18 |
| 32 | 6.99 | F 94% | 0.89 | 0.78 | 0.81 | 0.82 |
| 33 | 7.06 | F 96% | 0.42 | 0.83 | 0.25 | 0.50 |
| 34 | 7.18 | F 90% | 1.20 | 0.64 | 0.40 | 0.75 |
| 35 | 7.25 | F 91% | 0.99 | 0.75 | 0.75 | 0.83 |
| 36 | 7.51 | F 91% | 0.78 | 0.91 | 0.28 | 0.66 |
| 37 | 7.61 | F 83% | 0.90 | 1.25 | 0.11 | 0.75 |
| 38 | 7.98 | F 92% | 1.14 | 1.62 | 1.31 | 1.35 |
| 39 | 8.10 | F 88% | 0.78 | 1.04 | 0.51 | 0.78 |
| 40 | 8.67 | F 85% | 0.65 | 1.07 | −0.13 | 0.53 |
| 41 | 8.91 | F 83% | 0.68 | 0.78 | 0.28 | 0.58 |
| 42 | 9.03 | F 84% | 0.66 | 0.85 | 0.16 | 0.56 |
| 43 | 9.64 | F 84% | 0.30 | 0.34 | 0.05 | 0.23 |
| 44 | 9.71 | F 87% | 0.24 | 0.52 | 0.27 | 0.34 |
| 45 | 9.83 | F 86% | 0.40 | 0.40 | −0.01 | 0.26 |
| 46 | 9.97 | F 93% | 0.47 | 0.32 | 0.12 | 0.30 |
| 47 | 10.01 | F 80% | 0.29 | 0.09 | 0.14 | 0.18 |
| 48 | 10.25 | F 83% | 0.52 | 0.25 | 0.59 | 0.45 |
| 49 | 10.33 | F 71% | 0.26 | 0.33 | 0.29 | 0.29 |
| 50 | 10.64 | F 79% | 0.36 | 0.34 | 0.39 | 0.36 |
| 51 | 10.67 | F 87% | 0.46 | 0.20 | 0.26 | 0.30 |
| 52 | 10.78 | F 89% | 0.70 | 0.22 | 0.50 | 0.48 |
| 53 | 10.88 | F 80% | 0.41 | 0.36 | 0.46 | 0.41 |
| 54 | 11.15 | F 71% | 0.40 | 0.33 | 0.84 | 0.52 |
| 55 | 11.22 | F 86% | 0.60 | 0.46 | 0.30 | 0.45 |
| 56 | 11.59 | F 82% | 0.45 | 0.76 | 0.87 | 0.70 |
| 57 | 11.83 | F 77% | 0.35 | 0.49 | 0.19 | 0.34 |
| 58 | 12.13 | F 88% | 0.24 | 0.67 | 0.16 | 0.36 |
| 59 | 12.64 | F 95% | 0.03 | 0.05 | 0.50 | 0.19 |
| 60 | 12.93 | F 93% | −0.01 | 0.52 | 0.19 | 0.23 |
| 61 | 13.52 | F 94% | 0.43 | 0.50 | 0.69 | 0.54 |
| 62 | 14.03 | F 95% | 0.28 | 0.47 | 0.46 | 0.40 |
| 63 | 14.38 | F 100% | 0.58 | 0.46 | 0.63 | 0.56 |
| 64 | 14.62 | F 99% | 0.72 | 0.41 | 0.96 | 0.70 |
| 65 | 15.32 | F 97% | 0.13 | 1.11 | 0.25 | 0.50 |
| 66 | 16.38 | F 95% | 0.08 | 1.00 | 0.42 | 0.50 |
| 67 | 17.11 | F 87% | 0.25 | 0.49 | 0.14 | 0.29 |
| 68 | 17.87 | F 78% | 0.76 | 0.52 | 1.17 | 0.82 |
| 69 | 18.28 | F 77% | 0.16 | 0.39 | 0.26 | 0.27 |
| 70 | 18.39 | F 76% | −0.07 | 0.78 | 0.39 | 0.37 |
| 71 | 18.48 | F 80% | 0.23 | 0.90 | 0.28 | 0.47 |
| 72 | 19.32 | F 80% | 0.65 | 0.49 | 0.64 | 0.59 |
| 73 | 19.68 | F 81% | 0.52 | 0.39 | 0.40 | 0.44 |
| 74 | 20.27 | F 94% | 0.44 | 0.66 | 0.50 | 0.53 |
| 75 | 20.43 | F 98% | 0.37 | 0.59 | 0.51 | 0.49 |

Over the whole mesh, with the branches numbered by frequency at each wave vector:

| Branch | Range (THz) | Mean γ | Its standard deviation | Heat capacity at 300 K (k) | Mostly |
| --- | --- | --- | --- | --- | --- |
| 1 | 0.21 to 1.51 | 0.15 | 0.99 | 0.997 | Ge 33% |
| 2 | 0.30 to 1.82 | 0.68 | 0.61 | 0.996 | F 33% |
| 3 | 0.44 to 2.08 | 0.88 | 0.54 | 0.994 | F 37% |
| 4 | 1.40 to 2.25 | 0.79 | 0.59 | 0.992 | F 37% |
| 5 | 1.91 to 2.43 | 0.86 | 0.68 | 0.991 | F 45% |
| 6 | 2.00 to 2.54 | 0.66 | 0.61 | 0.989 | F 52% |
| 7 | 2.06 to 2.70 | 0.88 | 0.42 | 0.987 | F 52% |
| 8 | 2.34 to 2.84 | 0.99 | 0.40 | 0.986 | F 53% |
| 9 | 2.58 to 2.95 | 1.08 | 0.33 | 0.984 | F 56% |
| 10 | 2.73 to 3.13 | 0.85 | 0.34 | 0.982 | F 59% |
| 11 | 2.87 to 3.26 | 0.80 | 0.30 | 0.980 | F 61% |
| 12 | 3.03 to 3.35 | 0.96 | 0.33 | 0.978 | F 61% |
| 13 | 3.22 to 3.49 | 1.00 | 0.27 | 0.976 | F 60% |
| 14 | 3.36 to 3.65 | 1.07 | 0.25 | 0.974 | F 61% |
| 15 | 3.55 to 3.85 | 1.05 | 0.25 | 0.972 | F 61% |
| 16 | 3.70 to 3.96 | 1.06 | 0.28 | 0.969 | F 58% |
| 17 | 3.82 to 4.13 | 1.11 | 0.27 | 0.967 | F 60% |
| 18 | 4.00 to 4.26 | 1.22 | 0.33 | 0.965 | F 58% |
| 19 | 4.14 to 4.40 | 1.04 | 0.25 | 0.962 | F 56% |
| 20 | 4.27 to 4.52 | 1.12 | 0.20 | 0.960 | F 65% |
| 21 | 4.44 to 4.68 | 0.94 | 0.14 | 0.957 | F 69% |
| 22 | 4.58 to 4.77 | 0.90 | 0.16 | 0.954 | F 64% |
| 23 | 4.70 to 5.04 | 1.06 | 0.17 | 0.951 | F 63% |
| 24 | 4.91 to 5.22 | 1.17 | 0.21 | 0.947 | F 70% |
| 25 | 5.17 to 5.38 | 0.95 | 0.13 | 0.943 | F 65% |
| 26 | 5.27 to 5.53 | 0.95 | 0.14 | 0.940 | F 74% |
| 27 | 5.45 to 5.70 | 0.90 | 0.19 | 0.937 | F 77% |
| 28 | 5.65 to 6.04 | 0.84 | 0.23 | 0.930 | F 80% |
| 29 | 5.80 to 6.41 | 0.79 | 0.14 | 0.924 | F 79% |
| 30 | 6.41 to 6.65 | 0.71 | 0.06 | 0.912 | F 94% |
| 31 | 6.69 to 6.92 | 1.05 | 0.13 | 0.907 | F 92% |
| 32 | 6.87 to 7.05 | 0.70 | 0.14 | 0.903 | F 93% |
| 33 | 7.00 to 7.21 | 0.70 | 0.11 | 0.900 | F 93% |
| 34 | 7.12 to 7.33 | 0.79 | 0.06 | 0.896 | F 91% |
| 35 | 7.25 to 7.46 | 0.80 | 0.07 | 0.892 | F 91% |
| 36 | 7.41 to 7.64 | 0.88 | 0.11 | 0.887 | F 91% |
| 37 | 7.55 to 7.95 | 0.88 | 0.13 | 0.880 | F 86% |
| 38 | 7.95 to 8.13 | 1.20 | 0.15 | 0.874 | F 87% |
| 39 | 8.11 to 8.33 | 0.79 | 0.20 | 0.868 | F 88% |
| 40 | 8.61 to 8.81 | 0.54 | 0.05 | 0.853 | F 84% |
| 41 | 8.83 to 9.03 | 0.56 | 0.03 | 0.846 | F 81% |
| 42 | 9.02 to 9.26 | 0.53 | 0.05 | 0.839 | F 84% |
| 43 | 9.29 to 9.66 | 0.26 | 0.04 | 0.829 | F 91% |
| 44 | 9.65 to 9.79 | 0.26 | 0.04 | 0.821 | F 88% |
| 45 | 9.77 to 9.97 | 0.33 | 0.04 | 0.817 | F 90% |
| 46 | 9.96 to 10.15 | 0.32 | 0.04 | 0.810 | F 88% |
| 47 | 10.02 to 10.23 | 0.34 | 0.06 | 0.807 | F 86% |
| 48 | 10.18 to 10.41 | 0.36 | 0.05 | 0.802 | F 84% |
| 49 | 10.33 to 10.60 | 0.31 | 0.05 | 0.796 | F 80% |
| 50 | 10.46 to 10.77 | 0.36 | 0.06 | 0.791 | F 80% |
| 51 | 10.65 to 10.90 | 0.38 | 0.05 | 0.786 | F 81% |
| 52 | 10.78 to 11.04 | 0.42 | 0.05 | 0.781 | F 79% |
| 53 | 10.89 to 11.22 | 0.42 | 0.05 | 0.774 | F 77% |
| 54 | 11.12 to 11.34 | 0.41 | 0.07 | 0.769 | F 79% |
| 55 | 11.23 to 11.52 | 0.47 | 0.07 | 0.764 | F 80% |
| 56 | 11.44 to 11.76 | 0.51 | 0.08 | 0.756 | F 81% |
| 57 | 11.67 to 12.00 | 0.43 | 0.04 | 0.749 | F 76% |
| 58 | 12.13 to 12.63 | 0.34 | 0.04 | 0.730 | F 91% |
| 59 | 12.63 to 12.85 | 0.21 | 0.03 | 0.715 | F 95% |
| 60 | 12.96 to 13.50 | 0.45 | 0.10 | 0.695 | F 94% |
| 61 | 13.52 to 13.98 | 0.45 | 0.05 | 0.680 | F 95% |
| 62 | 13.86 to 14.43 | 0.35 | 0.06 | 0.666 | F 93% |
| 63 | 14.39 to 14.76 | 0.53 | 0.08 | 0.648 | F 99% |
| 64 | 14.55 to 15.34 | 0.62 | 0.09 | 0.635 | F 98% |
| 65 | 15.03 to 16.12 | 0.52 | 0.05 | 0.615 | F 97% |
| 66 | 15.32 to 16.83 | 0.49 | 0.05 | 0.595 | F 95% |
| 67 | 17.04 to 17.61 | 0.30 | 0.03 | 0.552 | F 86% |
| 68 | 17.87 to 18.28 | 0.68 | 0.07 | 0.520 | F 78% |
| 69 | 18.20 to 18.46 | 0.40 | 0.06 | 0.511 | F 77% |
| 70 | 18.41 to 18.56 | 0.48 | 0.06 | 0.505 | F 77% |
| 71 | 18.51 to 19.61 | 0.44 | 0.06 | 0.485 | F 80% |
| 72 | 19.11 to 19.97 | 0.44 | 0.05 | 0.469 | F 82% |
| 73 | 19.58 to 20.39 | 0.49 | 0.06 | 0.455 | F 82% |
| 74 | 20.20 to 20.57 | 0.52 | 0.02 | 0.443 | F 96% |
| 75 | 20.32 to 20.71 | 0.50 | 0.03 | 0.438 | F 89% |

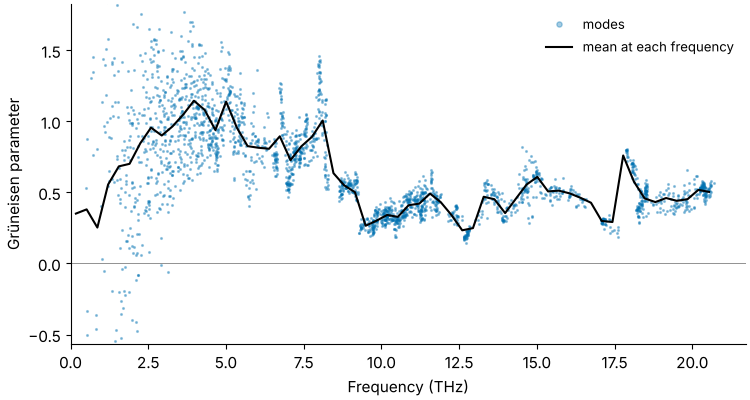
The volume Grüneisen parameters of 2,500 modes of S25 picked at random from the mesh, of which 31 lie outside the plot. A positive one softens as the crystal swells. Modes with a negative one hold 1.5% of the heat capacity at 300 K.

#### Expansion to first order

Warming at a fixed cell builds up a thermal pressure, positive in compression, whose slope with temperature is Σ c·γᵢ/V over the modes, where c is a mode's heat capacity. Letting the cell yield turns that into α = S·Σ c·γ/V. At 300 K, Cv = 2.4700 k per atom and V = 13.797 Å³ per atom, so Cv/V = 2.4717 MPa/K.

| Direction | γ, weighted by heat capacity | Thermal pressure's slope (MPa/K) | α (10⁻⁶/K) |
| --- | --- | --- | --- |
| xx | 0.735 | 1.817 | 27.71 |
| yy | 0.827 | 2.043 | 17.77 |
| zz | 0.569 | 1.406 | −1.37 |
| yz | 0.062 | 0.154 | 6.01 |
| xz | −0.095 | −0.236 | −12.72 |
| xy | −0.044 | −0.108 | −2.83 |

The first three add up to a volume coefficient of 44.1×10⁻⁶/K, and the shears are engineering strains. The tensor's principal values are −3.0, 17.8, 29.4×10⁻⁶/K. Zero-point motion alone swells the static cell by 0.85% in volume. The heat capacity at constant pressure adds T·V·α·C·α, which is 0.0267 k per atom at 300 K.

| T (K) | γ = αBV/Cv | α along a (10⁻⁶/K) | along b | along c | α volume | Volume over the static one (%) | Cp (J/(K mol of atoms)) |
| --- | --- | --- | --- | --- | --- | --- | --- |
| 30 | 1.044 | 0.94 | −1.25 | 5.06 | 5.69 | 0.853 | 1.849 |
| 40 | 1.026 | 3.59 | 0.52 | 5.19 | 9.33 | 0.861 | 3.086 |
| 50 | 1.010 | 6.23 | 2.35 | 5.20 | 12.92 | 0.872 | 4.344 |
| 75 | 0.957 | 11.97 | 6.37 | 4.88 | 20.63 | 0.914 | 7.328 |
| 100 | 0.900 | 16.36 | 9.45 | 4.39 | 26.46 | 0.974 | 9.997 |
| 125 | 0.854 | 19.58 | 11.73 | 4.05 | 30.87 | 1.046 | 12.311 |
| 150 | 0.818 | 21.92 | 13.45 | 3.89 | 34.26 | 1.127 | 14.271 |
| 200 | 0.772 | 24.91 | 15.76 | 3.91 | 39.02 | 1.311 | 17.266 |
| 250 | 0.745 | 26.64 | 17.19 | 4.10 | 42.07 | 1.515 | 19.326 |
| 300 | 0.728 | 27.71 | 18.12 | 4.29 | 44.11 | 1.730 | 20.758 |
| 350 | 0.718 | 28.41 | 18.75 | 4.46 | 45.51 | 1.955 | 21.777 |
| 400 | 0.711 | 28.90 | 19.20 | 4.60 | 46.50 | 2.185 | 22.524 |
| 450 | 0.705 | 29.24 | 19.52 | 4.70 | 47.23 | 2.419 | 23.086 |
| 500 | 0.702 | 29.50 | 19.77 | 4.78 | 47.78 | 2.657 | 23.522 |
| 600 | 0.697 | 29.84 | 20.10 | 4.90 | 48.52 | 3.139 | 24.150 |
| 700 | 0.694 | 30.05 | 20.30 | 4.98 | 48.99 | 3.626 | 24.583 |
| 800 | 0.692 | 30.19 | 20.44 | 5.03 | 49.30 | 4.118 | 24.905 |
| 900 | 0.690 | 30.28 | 20.54 | 5.07 | 49.52 | 4.612 | 25.159 |
| 1000 | 0.689 | 30.35 | 20.61 | 5.10 | 49.68 | 5.108 | 25.369 |

Under 30 K the mesh is too coarse for the few modes that count.

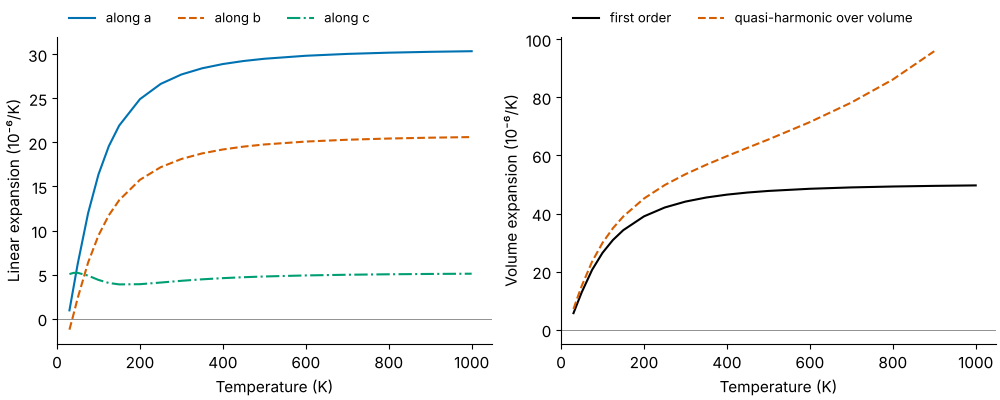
The coefficients of thermal expansion of S25, along the conventional cell's axes to first order (left) and of its volume (right). The quasi-harmonic curve ends where its least free energy leaves the volumes in the fit, or at 1,000 K.

#### The quasi-harmonic approximation over volume

At each of these volumes the cell's shape and the atoms were relaxed in the static potential, and the phonons were calculated again. Energies are in meV per atom, the static one being measured from the static minimum.

| Change (%) | Volume (Å³/atom) | Static energy | Static pressure (GPa) | Lowest mode (THz) | Mean (THz) | Phonons' free energy at 0 K | 300 K | 600 K | 900 K | In the fit |
| --- | --- | --- | --- | --- | --- | --- | --- | --- | --- | --- |
| −3.5 | 13.314 | 2.30 | 1.575 | 0.22 | 9.029 | 56.01 | 20.58 | −79.30 | −217.03 | yes |
| −2.0 | 13.521 | 0.73 | 0.866 | 0.22 | 8.953 | 55.54 | 19.66 | −80.96 | −219.47 | yes |
| −1.0 | 13.659 | 0.18 | 0.421 | 0.22 | 8.903 | 55.23 | 19.06 | −82.03 | −221.04 | yes |
| 0.0 | 13.797 | 0.00 | 0.000 | 0.22 | 8.855 | 54.93 | 18.46 | −83.12 | −222.64 | yes |
| 1.0 | 13.935 | 0.17 | −0.395 | 0.23 | 8.807 | 54.64 | 17.85 | −84.24 | −224.28 | yes |
| 2.0 | 14.073 | 0.67 | −0.766 | 0.22 | 8.761 | 54.35 | 17.24 | −85.34 | −225.91 | yes |
| 3.5 | 14.280 | 2.00 | −1.274 | 0.21 | 8.694 | 53.93 | 16.32 | −87.03 | −228.39 | yes |
| 5.0 | 14.486 | 3.94 | −1.723 | 0.21 | 8.629 | 53.53 | 15.36 | −88.80 | −231.00 | yes |
| 7.0 | 14.762 | 7.35 | −2.219 | 0.19 | 8.546 | 53.01 | 14.01 | −91.34 | −234.76 | yes |
| 9.5 | 15.107 | 12.36 | −2.513 | 0.18 | 8.465 | 52.51 | 12.92 | −93.35 | −237.73 | no |

Modes that are imaginary or under 0.1 THz are left out of the sums, and take their entropy with them. So the fit uses the longest run of volumes round the static one in which a real lowest mode keeps a third of its frequency, the share that is left out changes by under 0.05%, the cell relaxed, and the results lie on smooth curves.

The static energy is fitted by a third-order Birch–Murnaghan curve, which gives the calculated pressures within 0.04 GPa, and the phonons' free energy by a parabola, which misses it at 300 K by at most 0.027 meV per atom. Their sum F is least at the equilibrium volume. There B = V·∂²F/∂V², α = (∂s/∂V)/B with s the entropy, and Cp = Cv + T·V·B·α².

| T (K) | Volume (Å³/atom) | B (GPa) | α volume (10⁻⁶/K) | The same to first order | Cp (J/(K mol of atoms)) |
| --- | --- | --- | --- | --- | --- |
| 0 | 13.9131 | 39.4 | 0.0 | 0.0 | 0.000 |
| 50 | 13.9171 | 39.1 | 15.1 | 12.9 | 4.395 |
| 75 | 13.9240 | 38.8 | 23.5 | 20.6 | 7.390 |
| 100 | 13.9331 | 38.5 | 29.9 | 26.5 | 10.063 |
| 125 | 13.9447 | 38.2 | 34.9 | 30.9 | 12.381 |
| 150 | 13.9573 | 37.8 | 39.0 | 34.3 | 14.343 |
| 200 | 13.9870 | 37.0 | 45.2 | 39.0 | 17.345 |
| 250 | 14.0203 | 36.2 | 49.8 | 42.1 | 19.413 |
| 300 | 14.0566 | 35.4 | 53.5 | 44.1 | 20.856 |
| 350 | 14.0953 | 34.5 | 56.8 | 45.5 | 21.892 |
| 400 | 14.1366 | 33.7 | 59.8 | 46.5 | 22.661 |
| 450 | 14.1801 | 32.8 | 62.6 | 47.2 | 23.253 |
| 500 | 14.2253 | 31.9 | 65.5 | 47.8 | 23.725 |
| 600 | 14.3231 | 30.0 | 71.5 | 48.5 | 24.455 |
| 700 | 14.4307 | 28.0 | 78.2 | 49.0 | 25.034 |
| 800 | 14.5495 | 26.0 | 86.1 | 49.3 | 25.562 |
| 900 | 14.6824 | 23.8 | 95.9 | 49.5 | 26.107 |

By 1000 K the least free energy has left the volumes in the fit, and no value is given.

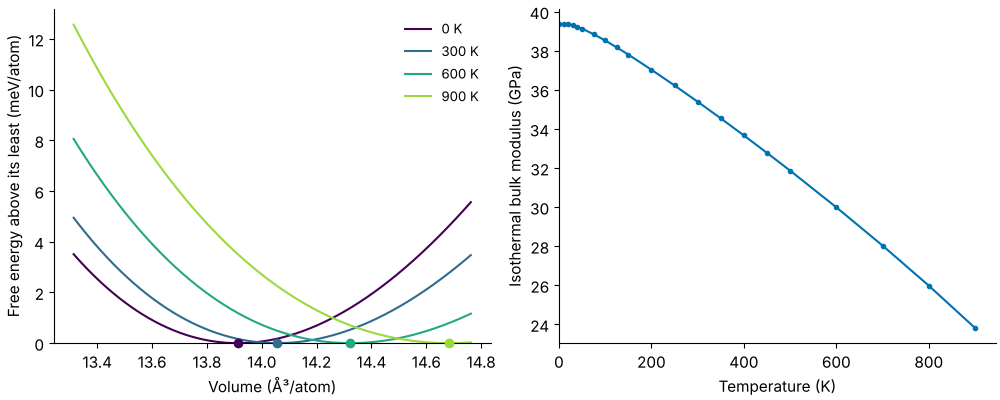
The fitted quasi-harmonic free energy of S25 against volume, each curve measured from its own lowest value, with a dot on each minimum that lies inside the range (left). The bulk modulus is the curvature at the minimum (right).

#### Error bars

The first-order calculation was repeated with a supercell of 1325 atoms, a mesh of 8×6×6 and strains of ±1.0%. Its lowest mode is 0.18 THz. At 300 K the two runs give the following.

| Run | α along a (10⁻⁶/K) | along b | along c | α volume | γ = αBV/Cv | Static B (GPa) | Cp (J/(K mol of atoms)) | Entropy (J/(K mol of atoms)) |
| --- | --- | --- | --- | --- | --- | --- | --- | --- |
| Main | 27.71 | 18.12 | 4.29 | 44.11 | 0.73 | 40.82 | 20.76 | 24.22 |
| Repeated | 27.38 | 16.97 | 5.80 | 44.56 | 0.73 | 40.77 | 20.76 | 24.23 |

The fit over volume was repeated without an outer volume.

| Fit | B (GPa) | α volume (10⁻⁶/K) |
| --- | --- | --- |
| All volumes | 35.39 | 53.54 |
| Without the smallest | 35.24 | 53.32 |
| Without the largest | 36.25 | 51.45 |

| Value | Source | Arithmetic | Change |
| --- | --- | --- | --- |
| Volume expansion, first order (10⁻⁶/K) | supercell, mesh and strain | 44.56 − 44.11 | 0.45 |
| Volume expansion, first order (10⁻⁶/K) | the two theories | 53.54 − 44.11 | 9.43 |
| Volume expansion, quasi-harmonic over volume (10⁻⁶/K) | the two theories | 44.11 − 53.54 | −9.43 |
| Volume expansion, quasi-harmonic over volume (10⁻⁶/K) | the fit's range | 51.45 − 53.54 | −2.09 |
| Grüneisen parameter, αBV/Cv | supercell, mesh and strain | 0.73 − 0.73 | 0.00 |
| Grüneisen parameter, αBV/Cv | the two theories | 9.43 × 0.0165, which is BV/Cv in 10⁶ K | 0.16 |
| Cp (J/(K mol of atoms)) | supercell, mesh and strain | 20.76 − 20.76 | 0.00 |
| Cp (J/(K mol of atoms)) | the expansion's bar | 2 × 9.44/50.18 × 0.22, which is Cp − Cv; 50.18 is the sum of the principal expansions without their signs | 0.08 |
| Vibrational entropy (J/(K mol of atoms)) | supercell, mesh and strain | 24.23 − 24.22 | 0.01 |
| Static bulk modulus (GPa) | supercell, mesh and strain | 40.77 − 40.82 | −0.05 |
| Bulk modulus, quasi-harmonic over volume (GPa) | the fit's range | 36.25 − 35.39 | 0.86 |

A value's bar is the root of the sum of the squares of its changes, and at least one in the last place that is printed.

### The polymorph's values

| At 300 K | Value | Error bar | The bar covers |
| --- | --- | --- | --- |
| Volume expansion, first order (10⁻⁶/K) | 44.1 | ±9.4 | supercell, mesh and strain; the two theories |
| Volume expansion, quasi-harmonic over volume (10⁻⁶/K) | 53.5 | ±9.7 | the two theories; the fit's range |
| Grüneisen parameter, αBV/Cv | 0.73 | ±0.16 | supercell, mesh and strain; the two theories |
| Cp (J/(K mol of atoms)) | 20.76 | ±0.08 | supercell, mesh and strain; the expansion's bar |
| Vibrational entropy (J/(K mol of atoms)) | 24.22 | ±0.01 | supercell, mesh and strain |
| Static bulk modulus (GPa) | 40.8 | ±0.1 | supercell, mesh and strain |
| Bulk modulus, quasi-harmonic over volume (GPa) | 35.4 | ±0.9 | the fit's range |
| Cp (J/(g K)) | 0.488 | ±0.002 | supercell, mesh and strain; the expansion's bar |
| Debye temperature of the hot limit, from the mean square frequency (K) | 640 | not calculated | nothing |

The linear expansion of S25 at 300 K, to first order and in 10⁻⁶/K, is:

| Run | Along a | Along b | Along c | Least principal value | Middle | Greatest |
| --- | --- | --- | --- | --- | --- | --- |
| Main | 27.7 | 18.1 | 4.3 | −3.0 | 17.8 | 29.4 |
| Repeated with other settings | 27.4 | 17.0 | 5.8 | −1.4 | 15.7 | 30.2 |

No bar covers anharmonicity beyond the quasi-harmonic level or the functional's error. The potential has no spins, so magnetic order, its heat capacity and its coupling to the lattice are left out. No separate long-range electric term is added to the phonons, so the splitting of longitudinal from transverse optical modes is missing at Γ and rough near it. Values above room temperature assume that the phase survives.

## Thermal conductivity of the lattice of polymorph S25

The phonons here are calculated in the learned interatomic potential that was used for the structure search.

Phonons carry heat in two ways. Each mode travels as a particle until it is scattered, which gives κ = Σ c·v·v·τ/V from its heat capacity c, group velocity v and lifetime τ. Where branches lie closer together than their widths, heat also passes between them like a wave. That second part, the coherence, comes from the terms of the Green–Kubo formula that join two different branches at one wave vector, each weighted by a Lorentzian of their difference in frequency with the sum of their widths. It is negligible in simple crystals, but its share grows with temperature, and it can dominate in large or soft cells. Both need the modes' widths, and so the cubic part of the energy.

### Polymorph S25

The structure (25 atoms in the primitive cell) is at rest in the potential, and its harmonic constants come from a supercell of 3200 atoms.

#### How anharmonic it is

Six supercells were drawn at each temperature from the harmonic phonons' own distribution of displacements, with zero-point motion and without modes under 0.3 THz. The measure is the rms of the force that the harmonic constants miss, over the rms of the whole force. The test's supercell is smaller than the phonons', and has harmonic constants of its own. Perturbation theory is taken here to be rough where that passes 0.4.

| T (K) | All atoms | F | Ge | La | Yb |
| --- | --- | --- | --- | --- | --- |
| 100 | 0.190 | 0.183 | 0.199 | 0.191 | 0.202 |
| 300 | 0.253 | 0.252 | 0.253 | 0.248 | 0.266 |
| 600 | 0.370 | 0.368 | 0.359 | 0.399 | 0.388 |

#### Third-order force constants

Each atom of the primitive cell was moved by ±0.03 Å along each axis, together with each atom within 5.12 Å of it, in a supercell of 150 atoms. That took 37,332 supercells. From the force F on a third atom, Φ = −[F(+,+) − F(+,−) − F(−,+) + F(−,−)]/(4h²), where h is the step. The constants were kept for the 20,929 ordered sets of three atoms, the first in the primitive cell, that all lie within that range of one another. They should not depend on the order of the three, and averaging over the orders changed them by 0.30%. They should also sum to zero over any one atom, since moving the whole crystal costs nothing. The cut-off breaks that rule slightly, and restoring it changed them by 0.97%.

#### Widths

A mode decays into two others, or merges with one, at a rate given by the golden rule, and its width is that rate over 2π. The sum runs over a mesh of 240 wave vectors, of which 122 are distinct, with tetrahedra for the conservation of energy. Natural isotopes add a width that doesn't depend on temperature. Widths here are full widths in THz, and a lifetime is τ = 1/(2π × width). These are the optical modes at Γ. The rule fails for a mode that is wider than its frequency, and overstates the isotopes' width in a flat branch. No separate long-range electric term is added to the phonons, so the splitting of longitudinal from transverse optical modes is missing at Γ and rough near it.

| Mode | THz | Width at 100 K | 300 K | 600 K | From isotopes | Lifetime at 300 K (ps) |
| --- | --- | --- | --- | --- | --- | --- |
| 4 | 1.39 | 0.0541 | 0.1800 | 0.3650 | 0.0005 | 0.882 |
| 5 | 1.96 | 0.0334 | 0.1222 | 0.2505 | 0.0002 | 1.30 |
| 6 | 2.10 | 0.0237 | 0.0864 | 0.1773 | 0.0002 | 1.84 |
| 7 | 2.22 | 0.0298 | 0.1057 | 0.2162 | 0.0002 | 1.50 |
| 8 | 2.60 | 0.0269 | 0.0986 | 0.2026 | 0.0002 | 1.61 |
| 9 | 2.67 | 0.0464 | 0.1548 | 0.3147 | 0.0003 | 1.03 |
| 10 | 2.99 | 0.0379 | 0.1358 | 0.2785 | 0.0003 | 1.17 |
| 11 | 3.07 | 0.0361 | 0.1317 | 0.2715 | 0.0000 | 1.21 |
| 12 | 3.14 | 0.0414 | 0.1457 | 0.2984 | 0.0003 | 1.09 |
| 13 | 3.28 | 0.0302 | 0.1145 | 0.2371 | 0.0005 | 1.38 |
| 14 | 3.47 | 0.0288 | 0.1087 | 0.2260 | 0.0001 | 1.46 |
| 15 | 3.55 | 0.0323 | 0.1190 | 0.2468 | 0.0001 | 1.34 |
| 16 | 3.73 | 0.0381 | 0.1421 | 0.2941 | 0.0002 | 1.12 |
| 17 | 3.81 | 0.0392 | 0.1436 | 0.2990 | 0.0004 | 1.11 |
| 18 | 4.07 | 0.0806 | 0.2824 | 0.5786 | 0.0005 | 0.563 |
| 19 | 4.21 | 0.0489 | 0.1701 | 0.3507 | 0.0015 | 0.927 |
| 20 | 4.48 | 0.0623 | 0.2136 | 0.4381 | 0.0005 | 0.743 |
| 21 | 4.59 | 0.0554 | 0.2045 | 0.4240 | 0.0002 | 0.778 |
| 22 | 4.64 | 0.0463 | 0.1633 | 0.3369 | 0.0002 | 0.974 |
| 23 | 5.02 | 0.0569 | 0.1982 | 0.4090 | 0.0000 | 0.803 |
| 24 | 5.09 | 0.0494 | 0.1670 | 0.3440 | 0.0013 | 0.945 |
| 25 | 5.22 | 0.0568 | 0.2022 | 0.4167 | 0.0004 | 0.786 |
| 26 | 5.26 | 0.0512 | 0.1802 | 0.3734 | 0.0008 | 0.879 |
| 27 | 5.45 | 0.0802 | 0.2566 | 0.5226 | 0.0003 | 0.619 |
| 28 | 6.01 | 0.0690 | 0.2296 | 0.4742 | 0.0001 | 0.693 |
| 29 | 6.18 | 0.0633 | 0.2057 | 0.4197 | 0.0001 | 0.773 |
| 30 | 6.57 | 0.0703 | 0.2296 | 0.4686 | 0.0001 | 0.693 |
| 31 | 6.69 | 0.0802 | 0.2540 | 0.5179 | 0.0000 | 0.627 |
| 32 | 6.99 | 0.0704 | 0.2215 | 0.4508 | 0.0000 | 0.718 |
| 33 | 7.06 | 0.0653 | 0.2089 | 0.4279 | 0.0002 | 0.761 |
| 34 | 7.18 | 0.0706 | 0.2215 | 0.4517 | 0.0001 | 0.718 |
| 35 | 7.25 | 0.0681 | 0.2184 | 0.4474 | 0.0003 | 0.728 |
| 36 | 7.51 | 0.0778 | 0.2459 | 0.5034 | 0.0006 | 0.646 |
| 37 | 7.61 | 0.0950 | 0.3079 | 0.6300 | 0.0008 | 0.516 |
| 38 | 7.98 | 0.0669 | 0.2181 | 0.4485 | 0.0010 | 0.727 |
| 39 | 8.10 | 0.0830 | 0.2556 | 0.5216 | 0.0001 | 0.622 |
| 40 | 8.67 | 0.0843 | 0.2547 | 0.5167 | 0.0021 | 0.620 |
| 41 | 8.91 | 0.1173 | 0.3641 | 0.7397 | 0.0029 | 0.434 |
| 42 | 9.03 | 0.1038 | 0.3174 | 0.6443 | 0.0000 | 0.502 |
| 43 | 9.64 | 0.0539 | 0.1478 | 0.2965 | 0.0013 | 1.07 |
| 44 | 9.71 | 0.0683 | 0.1974 | 0.3986 | 0.0020 | 0.798 |
| 45 | 9.83 | 0.0609 | 0.1674 | 0.3358 | 0.0032 | 0.933 |
| 46 | 9.97 | 0.0573 | 0.1689 | 0.3436 | 0.0000 | 0.942 |
| 47 | 10.01 | 0.0583 | 0.1704 | 0.3460 | 0.0045 | 0.910 |
| 48 | 10.25 | 0.0876 | 0.2484 | 0.5006 | 0.0035 | 0.632 |
| 49 | 10.33 | 0.0574 | 0.1750 | 0.3574 | 0.0052 | 0.883 |
| 50 | 10.64 | 0.0551 | 0.1511 | 0.3031 | 0.0053 | 1.02 |
| 51 | 10.67 | 0.0667 | 0.1829 | 0.3668 | 0.0018 | 0.861 |
| 52 | 10.78 | 0.0874 | 0.2443 | 0.4908 | 0.0022 | 0.645 |
| 53 | 10.88 | 0.0898 | 0.2373 | 0.4736 | 0.0029 | 0.663 |
| 54 | 11.15 | 0.1074 | 0.3016 | 0.6072 | 0.0100 | 0.511 |
| 55 | 11.22 | 0.0852 | 0.2206 | 0.4383 | 0.0030 | 0.712 |
| 56 | 11.59 | 0.0829 | 0.2322 | 0.4692 | 0.0118 | 0.652 |
| 57 | 11.83 | 0.0811 | 0.2238 | 0.4494 | 0.0100 | 0.681 |
| 58 | 12.13 | 0.1222 | 0.3211 | 0.6387 | 0.0000 | 0.496 |
| 59 | 12.64 | 0.1445 | 0.3636 | 0.7182 | 0.0000 | 0.438 |
| 60 | 12.93 | 0.1395 | 0.3838 | 0.7728 | 0.0000 | 0.415 |
| 61 | 13.52 | 0.1607 | 0.3632 | 0.7036 | 0.0000 | 0.438 |
| 62 | 14.03 | 0.2134 | 0.4817 | 0.9352 | 0.0007 | 0.330 |
| 63 | 14.38 | 0.2004 | 0.4614 | 0.9026 | 0.0000 | 0.345 |
| 64 | 14.62 | 0.2351 | 0.5190 | 1.0051 | 0.0000 | 0.307 |
| 65 | 15.32 | 0.1910 | 0.4743 | 0.9415 | 0.0001 | 0.336 |
| 66 | 16.38 | 0.2510 | 0.5535 | 1.0685 | 0.0001 | 0.287 |
| 67 | 17.11 | 0.2487 | 0.4666 | 0.8661 | 0.0139 | 0.331 |
| 68 | 17.87 | 0.0926 | 0.2116 | 0.4083 | 0.0092 | 0.721 |
| 69 | 18.28 | 0.1306 | 0.2591 | 0.4852 | 0.0350 | 0.541 |
| 70 | 18.39 | 0.1122 | 0.2363 | 0.4483 | 0.0159 | 0.631 |
| 71 | 18.48 | 0.1239 | 0.2573 | 0.4867 | 0.0539 | 0.512 |
| 72 | 19.32 | 0.1372 | 0.2611 | 0.4840 | 0.0044 | 0.599 |
| 73 | 19.68 | 0.1133 | 0.2071 | 0.3799 | 0.0066 | 0.745 |
| 74 | 20.27 | 0.1080 | 0.1913 | 0.3475 | 0.0020 | 0.823 |
| 75 | 20.43 | 0.1531 | 0.2681 | 0.4853 | 0.0023 | 0.589 |

Over the whole mesh at 300 K, with the branches numbered by frequency and the means weighted by heat capacity:

| Branch | Mean THz | Heat capacity (kJ/(m³ K)) | Mean speed (km/s) | Mean width (THz) | Particle conductivity (mW/(m K)) |
| --- | --- | --- | --- | --- | --- |
| 1 | 1.05 | 39.8 | 1.181 | 0.0949 | 88.5 |
| 2 | 1.35 | 39.7 | 1.274 | 0.0598 | 140.5 |
| 3 | 1.64 | 39.6 | 1.241 | 0.0861 | 97.3 |
| 4 | 1.89 | 39.7 | 0.952 | 0.1038 | 24.6 |
| 5 | 2.11 | 39.6 | 0.632 | 0.1079 | 9.7 |
| 6 | 2.29 | 39.6 | 0.596 | 0.1065 | 9.3 |
| 7 | 2.44 | 39.5 | 0.639 | 0.1123 | 9.9 |
| 8 | 2.60 | 39.5 | 0.597 | 0.1173 | 8.1 |
| 9 | 2.77 | 39.4 | 0.506 | 0.1285 | 5.7 |
| 10 | 2.93 | 39.3 | 0.476 | 0.1231 | 4.7 |
| 11 | 3.06 | 39.2 | 0.492 | 0.1187 | 5.1 |
| 12 | 3.20 | 39.2 | 0.473 | 0.1240 | 4.6 |
| 13 | 3.35 | 39.1 | 0.427 | 0.1250 | 3.6 |
| 14 | 3.52 | 39.0 | 0.450 | 0.1385 | 3.6 |
| 15 | 3.68 | 38.9 | 0.424 | 0.1348 | 3.3 |
| 16 | 3.83 | 38.8 | 0.431 | 0.1506 | 3.1 |
| 17 | 3.99 | 38.7 | 0.411 | 0.1537 | 2.7 |
| 18 | 4.11 | 38.6 | 0.384 | 0.1662 | 2.3 |
| 19 | 4.25 | 38.5 | 0.375 | 0.1611 | 2.2 |
| 20 | 4.41 | 38.4 | 0.379 | 0.1738 | 2.1 |
| 21 | 4.54 | 38.3 | 0.396 | 0.1713 | 2.3 |
| 22 | 4.69 | 38.2 | 0.328 | 0.1675 | 1.6 |
| 23 | 4.86 | 38.1 | 0.449 | 0.1864 | 2.6 |
| 24 | 5.09 | 37.9 | 0.386 | 0.2022 | 1.8 |
| 25 | 5.25 | 37.8 | 0.283 | 0.2012 | 1.0 |
| 26 | 5.40 | 37.6 | 0.327 | 0.2008 | 1.4 |
| 27 | 5.56 | 37.5 | 0.367 | 0.2068 | 1.5 |
| 28 | 5.83 | 37.2 | 0.372 | 0.2149 | 1.5 |
| 29 | 6.12 | 37.0 | 0.593 | 0.2320 | 3.6 |
| 30 | 6.59 | 36.5 | 0.234 | 0.2052 | 0.7 |
| 31 | 6.79 | 36.3 | 0.233 | 0.2892 | 0.5 |
| 32 | 6.97 | 36.1 | 0.232 | 0.2171 | 0.6 |
| 33 | 7.08 | 36.0 | 0.242 | 0.1987 | 0.7 |
| 34 | 7.22 | 35.9 | 0.267 | 0.2251 | 0.7 |
| 35 | 7.37 | 35.7 | 0.241 | 0.2433 | 0.6 |
| 36 | 7.53 | 35.5 | 0.227 | 0.2851 | 0.4 |
| 37 | 7.79 | 35.2 | 0.419 | 0.2928 | 1.4 |
| 38 | 8.02 | 35.0 | 0.194 | 0.2422 | 0.4 |
| 39 | 8.21 | 34.7 | 0.215 | 0.2630 | 0.4 |
| 40 | 8.71 | 34.1 | 0.262 | 0.2833 | 0.5 |
| 41 | 8.92 | 33.9 | 0.282 | 0.3307 | 0.5 |
| 42 | 9.16 | 33.6 | 0.314 | 0.3047 | 0.7 |
| 43 | 9.47 | 33.2 | 0.375 | 0.1486 | 2.1 |
| 44 | 9.72 | 32.8 | 0.177 | 0.1780 | 0.4 |
| 45 | 9.84 | 32.7 | 0.241 | 0.1889 | 0.6 |
| 46 | 10.04 | 32.4 | 0.299 | 0.1964 | 0.9 |
| 47 | 10.14 | 32.3 | 0.232 | 0.2157 | 0.5 |
| 48 | 10.27 | 32.1 | 0.277 | 0.2322 | 0.7 |
| 49 | 10.46 | 31.9 | 0.330 | 0.2039 | 1.1 |
| 50 | 10.62 | 31.6 | 0.386 | 0.2272 | 1.3 |
| 51 | 10.76 | 31.4 | 0.298 | 0.2139 | 0.9 |
| 52 | 10.91 | 31.2 | 0.325 | 0.2265 | 1.0 |
| 53 | 11.10 | 31.0 | 0.313 | 0.2203 | 1.0 |
| 54 | 11.26 | 30.8 | 0.282 | 0.2399 | 0.7 |
| 55 | 11.39 | 30.6 | 0.337 | 0.2405 | 1.0 |
| 56 | 11.61 | 30.3 | 0.370 | 0.2681 | 1.1 |
| 57 | 11.81 | 30.0 | 0.371 | 0.2633 | 1.1 |
| 58 | 12.34 | 29.2 | 0.674 | 0.3272 | 3.0 |
| 59 | 12.75 | 28.6 | 0.296 | 0.3353 | 0.5 |
| 60 | 13.29 | 27.8 | 0.583 | 0.3940 | 2.1 |
| 61 | 13.70 | 27.2 | 0.669 | 0.4123 | 2.0 |
| 62 | 14.08 | 26.7 | 0.625 | 0.4150 | 1.7 |
| 63 | 14.56 | 25.9 | 0.444 | 0.4733 | 0.7 |
| 64 | 14.91 | 25.4 | 0.842 | 0.4409 | 2.9 |
| 65 | 15.47 | 24.6 | 1.208 | 0.4478 | 5.0 |
| 66 | 16.00 | 23.8 | 1.722 | 0.4911 | 9.1 |
| 67 | 17.19 | 22.1 | 0.561 | 0.4914 | 1.1 |
| 68 | 18.07 | 20.8 | 0.466 | 0.2476 | 1.4 |
| 69 | 18.32 | 20.5 | 0.358 | 0.2593 | 0.7 |
| 70 | 18.49 | 20.2 | 0.224 | 0.2542 | 0.3 |
| 71 | 19.07 | 19.4 | 1.419 | 0.2697 | 9.6 |
| 72 | 19.54 | 18.8 | 0.934 | 0.2532 | 4.3 |
| 73 | 19.97 | 18.2 | 1.022 | 0.2424 | 5.9 |
| 74 | 20.31 | 17.7 | 0.298 | 0.2273 | 0.5 |
| 75 | 20.47 | 17.5 | 0.462 | 0.2414 | 1.1 |

The heat capacity comes to 2.47 MJ/(m³ K), and the last column to 0.522 W/(m K). The mean mode moves at 0.48 km/s and has a width of 0.22 THz, against a mean spacing between branches of 20.71/75 = 0.28 THz. Weighted by the particle conductivity, the median speed is 1.79 km/s, the median lifetime 2.9 ps and the median mean free path 5.1 nm.

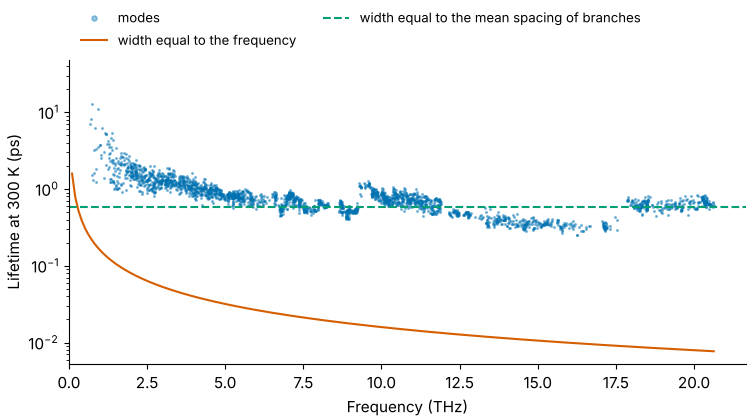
The lifetimes at 300 K of 2,500 modes of S25, picked at random from the mesh's distinct wave vectors. Modes below the dashed line overlap their neighbours, as do some above it where branches crowd. Below the solid line a mode would hardly oscillate, and none of those drawn lies there.

#### The conductivity

Conductivities are in W/(m K). x, y and z are the Cartesian axes in which the conventional cell's unit vectors are a = (1.000, 0.000, 0.000), b = (−0.094, 0.996, 0.000), c = (−0.285, −0.330, 0.900).

| T (K) | xx | yy | zz | yz | xz | xy | Mean as particles | Mean between branches | Mean in total | Width ÷ frequency, capped at 100%, mean by heat capacity |
| --- | --- | --- | --- | --- | --- | --- | --- | --- | --- | --- |
| 50 | 4.551 | 3.252 | 2.776 | −0.211 | 0.480 | −0.116 | 3.504 | 0.022 | 3.526 | 0.6% |
| 100 | 2.034 | 1.495 | 1.281 | −0.087 | 0.187 | −0.044 | 1.509 | 0.095 | 1.603 | 1.2% |
| 150 | 1.440 | 1.092 | 0.949 | −0.051 | 0.115 | −0.024 | 0.988 | 0.173 | 1.160 | 1.8% |
| 200 | 1.205 | 0.943 | 0.828 | −0.033 | 0.084 | −0.015 | 0.752 | 0.240 | 0.992 | 2.3% |
| 300 | 1.010 | 0.830 | 0.741 | −0.015 | 0.057 | −0.007 | 0.522 | 0.338 | 0.860 | 3.3% |
| 400 | 0.923 | 0.781 | 0.711 | −0.006 | 0.045 | −0.002 | 0.403 | 0.402 | 0.805 | 4.4% |
| 500 | 0.872 | 0.755 | 0.698 | 0.000 | 0.039 | 0.002 | 0.328 | 0.446 | 0.775 | 5.4% |
| 600 | 0.838 | 0.738 | 0.691 | 0.004 | 0.035 | 0.005 | 0.276 | 0.479 | 0.756 | 6.5% |
| 750 | 0.806 | 0.724 | 0.689 | 0.009 | 0.031 | 0.008 | 0.223 | 0.516 | 0.739 | 8.1% |
| 900 | 0.785 | 0.716 | 0.689 | 0.011 | 0.028 | 0.011 | 0.187 | 0.543 | 0.730 | 9.7% |

At 300 K the principal values are 0.728, 0.831 and 1.02, and the terms between branches give 39% of the mean. From 300 to 600 K the mean goes as T to the power −0.19, where particles with a classical heat capacity would give −1. The value at 50 K hangs on few modes, and is the least sure.

With the heat capacity C, the mean conductivity gives the diffusivity κ/C, which sets how fast a change of temperature spreads, and the effusivity √(κC), which sets how much heat a surface takes up.

| T (K) | κ (W/(m K)) | C (MJ/(m³ K)) | Diffusivity (mm²/s) | Effusivity (W √s/(m² K)) |
| --- | --- | --- | --- | --- |
| 100 | 1.60 | 1.20 | 1.34 | 1390 |
| 300 | 0.860 | 2.47 | 0.348 | 1460 |
| 600 | 0.756 | 2.84 | 0.266 | 1470 |

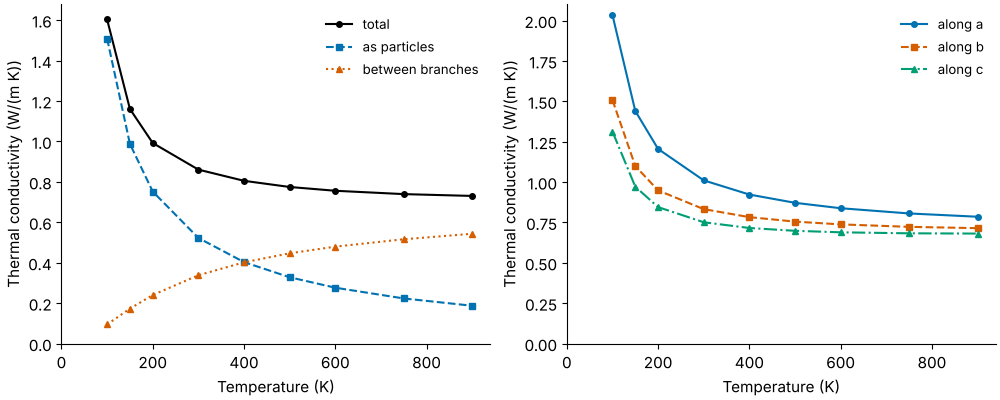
The lattice's thermal conductivity of S25, from the first run (on a mesh, with Lorentzian lines), as the mean over directions with its two parts (left), and in total along the conventional cell's axes (right).

#### Which phonons carry it

| Frequency (THz) | Particle conductivity at 300 K (mW/(m K)) |
| --- | --- |
| 0.00 to 1.04 | 178.8 |
| 1.04 to 2.07 | 174.3 |
| 2.07 to 3.11 | 49.0 |
| 3.11 to 4.14 | 23.9 |
| 4.14 to 5.18 | 13.0 |
| 5.18 to 6.21 | 7.8 |
| 6.21 to 7.25 | 4.1 |
| 7.25 to 8.28 | 3.3 |
| 8.28 to 9.32 | 1.8 |
| 9.32 to 10.35 | 5.3 |
| 10.35 to 11.39 | 6.4 |
| 11.39 to 12.43 | 5.3 |
| 12.43 to 13.46 | 2.9 |
| 13.46 to 14.50 | 4.0 |
| 14.50 to 15.53 | 6.4 |
| 15.53 to 16.57 | 10.9 |
| 16.57 to 17.60 | 1.4 |
| 17.60 to 18.64 | 2.4 |
| 18.64 to 19.67 | 13.0 |
| 19.67 to 20.71 | 8.4 |

| Mean free path up to (nm) | Share of the particle conductivity |
| --- | --- |
| 0.12 | 0.3% |
| 0.24 | 2.5% |
| 0.48 | 10.1% |
| 0.96 | 23.9% |
| 1.9 | 36.2% |
| 3.9 | 46.4% |
| 7.7 | 59.1% |
| 15 | 72.2% |
| 31 | 86.2% |

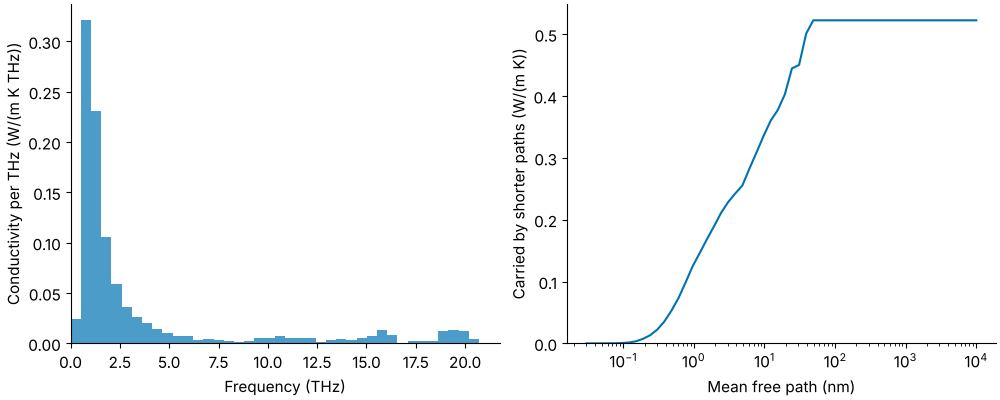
Which phonons of S25 carry the particle part of the conductivity at 300 K, by frequency (left) and accumulated over mean free path (right). Half of it comes from under 1.4 THz, and half from paths shorter than 5.1 nm.

Walls a distance L apart add a rate of about v/L to each mode. This is the mean conductivity with them, taking the terms between branches as unchanged, beside that of an isotopically pure crystal.

| T (K) | Large crystal | L = 10 nm | L = 30 nm | L = 100 nm | L = 1,000 nm | No isotopes |
| --- | --- | --- | --- | --- | --- | --- |
| 100 | 1.60 | 0.640 | 0.922 | 1.23 | 1.54 | 1.61 |
| 300 | 0.860 | 0.670 | 0.753 | 0.815 | 0.855 | 0.862 |
| 600 | 0.756 | 0.689 | 0.723 | 0.744 | 0.755 | 0.756 |

#### Convergence

At 300 K, as means over directions in W/(m K):

| Run | Wave vectors | Range of the constants (Å) | As particles | Between branches | Total |
| --- | --- | --- | --- | --- | --- |
| Main | 240 | 5.12 | 0.522 | 0.338 | 0.860 |
| Coarser mesh | 96 | 5.12 | 0.439 | 0.343 | 0.782 |
| Coarser mesh and shorter range | 96 | 4.19 | 0.553 | 0.333 | 0.886 |

The runs' differences give an error bar on the mean at 300 K. Where the finer mesh gives more, what a mesh misses is taken to go as its spacing.

| Source | Arithmetic | Change (W/(m K)) |
| --- | --- | --- |
| Mesh, carried on to an endless one | (0.860 − 0.782)/(∛(240/96) − 1) | 0.218 |
| Range of the constants | 0.886 − 0.782 | 0.104 |

The root of the sum of their squares is 0.242 W/(m K).

A finite mesh misses the longest sound waves, and relaxation times treat collisions that keep the crystal momentum as if they resisted the flow. Both tend to make the value too low, and leaving out four-phonon scattering and defects makes it too high.

### The polymorph's values

At 300 K the mean is 0.86 ± 0.24 W/(m K). That bar is the mean's alone, and covers the mesh and the range of the third-order constants, but those constants weren't tested against DFT for S25. It doesn't cover the harmonic supercell's size, four-phonon scattering, the shift of frequencies with temperature or defects, which may matter more.

At 300 K S25 conducts 1.01, 0.832 and 0.751 W/(m K) along its conventional axes a, b and c. Half of its particle part comes from mean free paths under 5.1 nm, and grains of 30 nm would bring the mean down to 0.753 W/(m K).

The potential has no spins, so magnetic order, its heat capacity and its coupling to the lattice are left out. No separate long-range electric term is added to the phonons, so the splitting of longitudinal from transverse optical modes is missing at Γ and rough near it. The values are for a perfect crystal, and assume that the phase survives at each temperature.



## Inelastic neutron scattering of polymorph S25

The phonons here are calculated in the learned interatomic potential that was used for the structure search.

A neutron that creates a phonon loses that phonon's energy, so the scattering at each momentum transfer Q maps the spectrum. For one mode of angular frequency ω and eigenvector e, the strength is |Σ b·exp(−Q·U·Q/2)·(Q·e)/√m|²·(n + 1)·ħ/(2ω). Σ runs over the primitive cell's N atoms, b is the natural element's coherent scattering length in pymatgen's table, U the atom's mean square displacement, m its mass and n the mode's occupation. The dynamical matrix is taken at Q with the atoms' positions in its phases, so e already holds the phase factor through which the atoms interfere. S(Q, E) is the sum of the strengths in an energy bin, averaged over the directions of Q, and divided by N and by the bin's width. Modes under 0.1 THz are left out.

### Polymorph S25

The phonons are the learned potential's, from a supercell of 3200 atoms. In each of 40 shells of Q, 0.25 1/Å thick, 100 vectors were drawn at random. The table gives S(Q, E) in thousandths of fm² per meV and atom, averaged over ranges of Q in 1/Å. Empty rows are skipped. Below the optical modes the scattering comes from few of the vectors, and is the least sure. Warming fills the low modes, but its thermal factor also weakens every one-phonon line, so the warm spectrum can lie under the cold one at high energies.

| Energy (meV) | 20 K, Q 0 to 2 | 20 K, Q 2 to 4 | 20 K, Q 4 to 6 | 20 K, Q 6 to 8 | 20 K, Q 8 to 10 | 300 K, Q 2 to 10 |
| --- | --- | --- | --- | --- | --- | --- |
| 0.0 to 2.2 | 1.0 | 9.4 | 26.6 | 50.6 | 38.1 | 210.9 |
| 2.2 to 4.5 | 2.5 | 27.1 | 70.1 | 116.8 | 185.6 | 397.3 |
| 4.5 to 6.7 | 3.3 | 43.1 | 100.4 | 173.8 | 265.8 | 408.4 |
| 6.7 to 8.9 | 3.8 | 43.4 | 104.7 | 193.8 | 286.0 | 342.9 |
| 8.9 to 11.1 | 3.9 | 46.8 | 123.4 | 206.3 | 305.8 | 303.9 |
| 11.1 to 13.4 | 3.5 | 46.8 | 116.9 | 203.4 | 300.0 | 248.1 |
| 13.4 to 15.6 | 3.2 | 37.7 | 95.3 | 164.6 | 229.3 | 174.0 |
| 15.6 to 17.8 | 3.2 | 35.3 | 87.1 | 154.9 | 222.2 | 150.9 |
| 17.8 to 20.0 | 2.8 | 32.0 | 74.9 | 129.2 | 182.8 | 117.6 |
| 20.0 to 22.3 | 2.4 | 20.9 | 54.0 | 91.0 | 140.4 | 79.9 |
| 22.3 to 24.5 | 2.2 | 21.2 | 49.9 | 84.6 | 120.1 | 66.9 |
| 24.5 to 26.7 | 0.7 | 7.0 | 19.6 | 31.6 | 46.7 | 23.8 |
| 26.7 to 28.9 | 1.7 | 18.2 | 45.5 | 79.7 | 112.5 | 54.2 |
| 28.9 to 31.2 | 2.4 | 23.0 | 58.7 | 98.2 | 140.8 | 65.9 |
| 31.2 to 33.4 | 1.9 | 12.7 | 34.3 | 54.5 | 83.7 | 35.8 |
| 33.4 to 35.6 | 0.8 | 5.1 | 15.0 | 26.6 | 37.6 | 16.6 |
| 35.6 to 37.9 | 1.5 | 10.9 | 30.2 | 51.0 | 77.0 | 32.2 |
| 37.9 to 40.1 | 1.3 | 6.8 | 18.7 | 35.3 | 48.8 | 19.2 |
| 40.1 to 42.3 | 3.6 | 16.0 | 42.6 | 79.6 | 110.9 | 43.7 |
| 42.3 to 44.5 | 2.4 | 12.4 | 32.2 | 63.6 | 90.2 | 35.5 |
| 44.5 to 46.8 | 2.4 | 11.5 | 30.5 | 58.0 | 79.7 | 32.8 |
| 46.8 to 49.0 | 1.8 | 9.6 | 24.1 | 47.9 | 67.9 | 26.6 |
| 49.0 to 51.2 | 0.6 | 2.8 | 8.0 | 14.1 | 20.2 | 8.1 |
| 51.2 to 53.4 | 0.9 | 4.7 | 12.7 | 22.5 | 34.1 | 13.0 |
| 53.4 to 55.7 | 0.6 | 3.0 | 8.2 | 16.2 | 21.5 | 8.4 |
| 55.7 to 57.9 | 0.7 | 4.6 | 12.2 | 20.9 | 30.4 | 11.5 |
| 57.9 to 60.1 | 0.3 | 3.2 | 8.2 | 14.5 | 21.4 | 8.0 |
| 60.1 to 62.4 | 0.5 | 4.7 | 11.7 | 19.0 | 31.7 | 11.6 |
| 62.4 to 64.6 | 0.3 | 2.7 | 7.5 | 14.1 | 21.2 | 7.8 |
| 64.6 to 66.8 | 0.3 | 2.3 | 5.4 | 9.2 | 13.4 | 5.1 |
| 66.8 to 69.0 | 0.1 | 1.1 | 2.7 | 3.9 | 6.0 | 2.3 |
| 69.0 to 71.3 | 0.5 | 2.0 | 5.1 | 9.4 | 13.6 | 4.2 |
| 71.3 to 73.5 | 0.1 | 0.5 | 1.3 | 2.5 | 3.9 | 1.1 |
| 73.5 to 75.7 | 0.6 | 3.5 | 8.4 | 14.7 | 23.5 | 8.4 |
| 75.7 to 77.9 | 0.9 | 4.1 | 10.1 | 17.5 | 27.8 | 10.0 |
| 77.9 to 80.2 | 0.4 | 2.3 | 4.8 | 9.0 | 14.7 | 5.1 |
| 80.2 to 82.4 | 0.7 | 2.8 | 6.6 | 13.0 | 20.3 | 7.0 |
| 82.4 to 84.6 | 1.5 | 3.9 | 10.6 | 20.8 | 31.5 | 11.1 |
| 84.6 to 86.8 | 0.3 | 1.0 | 2.8 | 4.8 | 7.9 | 2.8 |

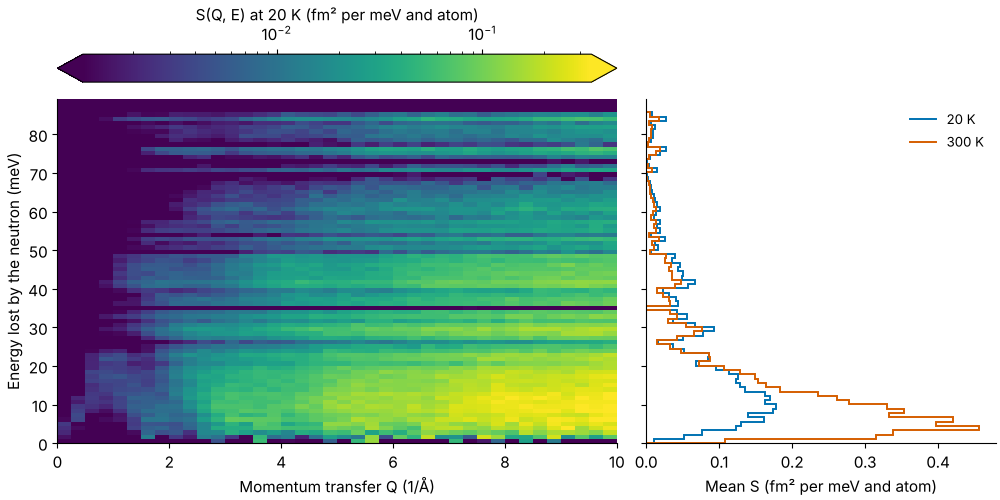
The coherent one-phonon scattering by a powder of S25 at 20 K (left, on a logarithmic scale), and its mean over Q from 2 to 10 1/Å at two temperatures (right). The speckle comes from sampling 100 vectors in each shell of Q.

These are the peaks of the mean spectrum at 20 K. A peak is a bin, 1.11 meV wide, that stands over three combined standard errors above the dip between it and any higher one. The search starts after the first bin that lies wholly above 0.1 THz, and at most the ten highest are listed.

| Energy (meV) | THz | S (fm² per meV and atom) | Standard error of S over ten batches of directions |
| --- | --- | --- | --- |
| 6.1 | 1.48 | 0.1611 | ±0.0025 |
| 9.5 | 2.29 | 0.1779 | ±0.0054 |
| 22.8 | 5.52 | 0.0866 | ±0.0018 |
| 29.5 | 7.13 | 0.0930 | ±0.0017 |
| 32.8 | 7.94 | 0.0560 | ±0.0009 |
| 36.2 | 8.75 | 0.0431 | ±0.0009 |
| 41.8 | 10.10 | 0.0667 | ±0.0009 |
| 52.9 | 12.79 | 0.0252 | ±0.0005 |
| 76.3 | 18.44 | 0.0271 | ±0.0005 |
| 84.1 | 20.33 | 0.0271 | ±0.0003 |

### Limits

The bars cover the sampling alone. Incoherent scattering, absorption, scattering by several phonons and the modes' widths are left out, as is which Q and E an instrument can reach. No separate long-range electric term is added to the phonons, so the splitting of longitudinal from transverse optical modes is missing at Γ and rough near it. The potential has no spins, and magnetic scattering is left out.

## Powder patterns and thermal motion of polymorph S25

DFT here is VASP in r²SCAN+rVV10.

The phonons here are calculated in the learned interatomic potential that was used for the structure search.

A powder pattern is how a laboratory would recognise the phase. The lines' places follow from the cell by Bragg's law, λ = 2d sin θ, and their strengths from the structure factor F = Σ f·exp(−2π² g·U·g)·exp(2πi g·r), summed over the atoms. Here g is the reciprocal vector of length 1/d, r an atom's place, U its tensor of mean square displacements, and f its scattering strength. For X-rays f starts at the atomic number and falls with sin θ/λ, and for neutrons it's a fixed length, which doesn't grow with the atomic number. Both come from standard tables for neutral, natural atoms. The wavelength is set to λ = 1.5406 Å (copper Kα₁) throughout.

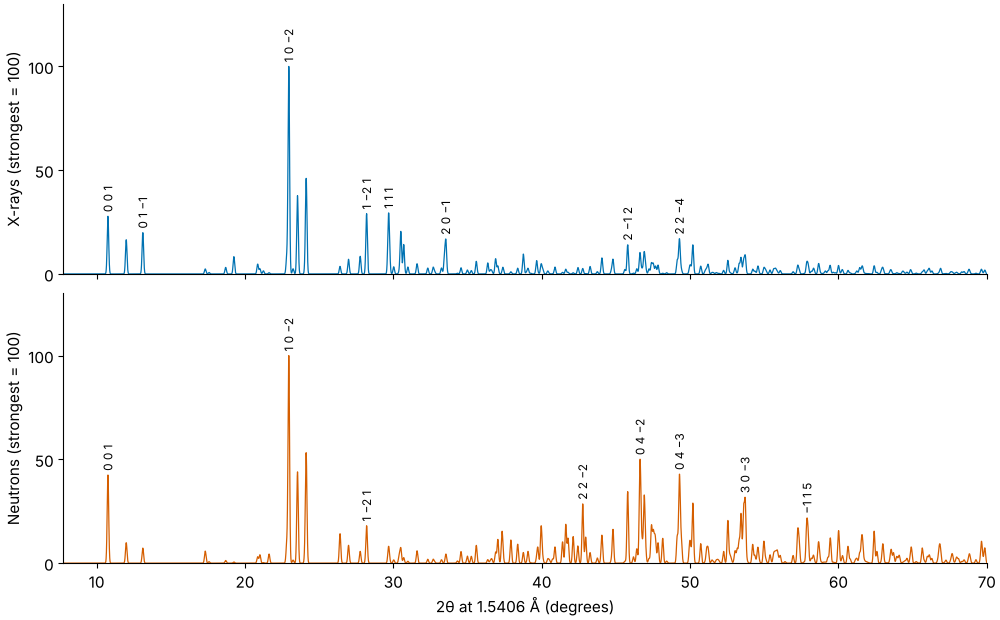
The calculated powder pattern of S25, for X-rays (top) and neutrons (bottom). Lines are given a full width of 0.12°, and some strong peaks are labelled, in the conventional cell of S25, by the reflection that adds the most at their top.

### Polymorph S25

DFT's static cell, in P1, has a = 5.311, b = 7.819 and c = 9.096 Å, with α = 107.3°, β = 106.2° and γ = 95.5°. The thermal strain comes from the learned potential's phonons in twelve strained cells. To first order it is the elastic compliance times Σ E·γ/V, where E is a mode's energy with its zero-point part, γ its Grüneisen tensor and V the volume. At 300 K that gives 1.02%, 0.72% and 0.19% along a, b and c. The cell then has a = 5.365, b = 7.876 and c = 9.114 Å, with α = 107.3°, β = 106.6° and γ = 95.5°, which is 1.7% larger in volume. The fractional coordinates are left as DFT's.

#### Thermal motion

An atom of mass m has U = Σ E·e·e*/(m·ω²), averaged over the mesh's wave vectors and summed over the branches, where E is a mode's energy with its zero-point part and e the atom's part of its eigenvector. These come from the learned potential's harmonic phonons, on a mesh of 12×8×8. A finite mesh misses a little of the longest waves' motion. At 300 K the distinct sites have the following, in Å², with B = 8π²U for the mean.

| Element and Wyckoff letter | x | y | z | Least U | Middle | Greatest | Mean U | B |
| --- | --- | --- | --- | --- | --- | --- | --- | --- |
| F a | 0.5314 | 0.2663 | 0.0285 | 0.0087 | 0.0104 | 0.0180 | 0.0123 | 0.97 |
| F a | 0.0864 | 0.1231 | 0.5029 | 0.0087 | 0.0114 | 0.0234 | 0.0145 | 1.14 |
| F a | 0.8520 | 0.5960 | 0.0607 | 0.0074 | 0.0161 | 0.0206 | 0.0147 | 1.16 |
| F a | 0.6991 | 0.5670 | 0.4853 | 0.0092 | 0.0104 | 0.0290 | 0.0162 | 1.28 |
| F a | 0.0137 | 0.9873 | 0.2011 | 0.0101 | 0.0147 | 0.0189 | 0.0146 | 1.15 |
| F a | 0.8663 | 0.2738 | 0.3119 | 0.0061 | 0.0105 | 0.0224 | 0.0130 | 1.03 |
| F a | 0.7323 | 0.4432 | 0.7558 | 0.0067 | 0.0198 | 0.0249 | 0.0171 | 1.35 |
| F a | 0.4066 | 0.7199 | 0.6952 | 0.0091 | 0.0296 | 0.0330 | 0.0239 | 1.89 |
| F a | 0.1180 | 0.5881 | 0.3701 | 0.0084 | 0.0108 | 0.0246 | 0.0146 | 1.15 |
| F a | 0.0749 | 0.7519 | 0.9083 | 0.0071 | 0.0162 | 0.0166 | 0.0133 | 1.05 |
| F a | 0.7473 | 0.9894 | 0.8961 | 0.0092 | 0.0151 | 0.0342 | 0.0195 | 1.54 |
| F a | 0.0076 | 0.3056 | 0.9477 | 0.0067 | 0.0131 | 0.0238 | 0.0145 | 1.15 |
| F a | 0.2144 | 0.0038 | 0.7748 | 0.0111 | 0.0160 | 0.0204 | 0.0158 | 1.25 |
| F a | 0.7515 | 0.8236 | 0.3436 | 0.0062 | 0.0149 | 0.0205 | 0.0138 | 1.09 |
| F a | 0.5148 | 0.9702 | 0.1405 | 0.0077 | 0.0111 | 0.0221 | 0.0137 | 1.08 |
| F a | 0.5899 | 0.1326 | 0.4409 | 0.0106 | 0.0156 | 0.0229 | 0.0164 | 1.29 |
| F a | 0.3449 | 0.5997 | 0.0950 | 0.0067 | 0.0123 | 0.0245 | 0.0145 | 1.14 |
| F a | 0.3359 | 0.3132 | 0.2460 | 0.0079 | 0.0122 | 0.0156 | 0.0119 | 0.94 |
| F a | 0.2151 | 0.4487 | 0.7809 | 0.0080 | 0.0199 | 0.0281 | 0.0187 | 1.47 |
| Ge a | 0.7961 | 0.0422 | 0.3236 | 0.0052 | 0.0069 | 0.0103 | 0.0075 | 0.59 |
| Ge a | 0.4969 | 0.9519 | 0.6899 | 0.0090 | 0.0148 | 0.0311 | 0.0183 | 1.45 |
| Ge a | 0.0414 | 0.5280 | 0.9228 | 0.0053 | 0.0066 | 0.0072 | 0.0063 | 0.50 |
| La a | 0.3431 | 0.4193 | 0.5268 | 0.0060 | 0.0075 | 0.0095 | 0.0077 | 0.61 |
| Yb a | 0.6957 | 0.5103 | 0.2376 | 0.0055 | 0.0066 | 0.0082 | 0.0068 | 0.54 |
| Yb a | 0.1801 | 0.0782 | 0.0162 | 0.0061 | 0.0069 | 0.0095 | 0.0075 | 0.59 |

| T (K) | Mean U of F | Mean U of Ge | Mean U of La | Mean U of Yb |
| --- | --- | --- | --- | --- |
| 0 | 0.0041 | 0.0017 | 0.0012 | 0.0010 |
| 100 | 0.0066 | 0.0040 | 0.0028 | 0.0026 |
| 200 | 0.0108 | 0.0073 | 0.0052 | 0.0048 |
| 300 | 0.0154 | 0.0107 | 0.0077 | 0.0071 |
| 400 | 0.0202 | 0.0142 | 0.0102 | 0.0095 |
| 600 | 0.0298 | 0.0211 | 0.0152 | 0.0142 |
| 900 | 0.0445 | 0.0316 | 0.0227 | 0.0212 |

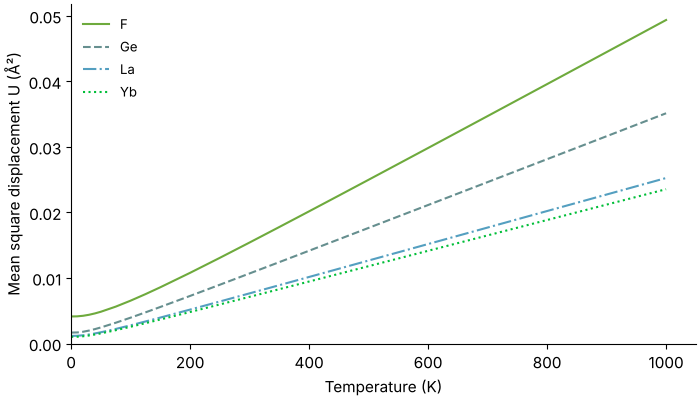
The harmonic mean square displacement along one direction in S25, averaged over directions and over each element's atoms. What remains at 0 K is zero-point motion.

#### The strongest X-ray line, worked through

For 1 0 −2, d = 3.8706 Å, so 2θ = 22.96° and sin θ/λ = 0.1292 per Å. Each element's sum is over its atoms in the calculated cell of 25, and holds their phases and thermal factors.

| Element | f (electrons) | Sum, real part | Imaginary part |
| --- | --- | --- | --- |
| F | 7.89 | 1.730 | 0.791 |
| Ge | 28.35 | 1.645 | 2.389 |
| La | 49.93 | −0.243 | 0.960 |
| Yb | 64.04 | 0.774 | 1.763 |

Adding f times each sum gives |F| = 254.3 electrons. The line's strength is |F|² times the number of equivalent reflections, 2, times the Lorentz and polarisation factor (1 + cos²2θ)/(sin²θ·cos θ) = 47.6. Neutrons have the same form without the factor 1 + cos²2θ.

#### Lines

From 2θ = 3.1° to 70°, 244 distinct reflections reach 1% of the strongest for X-rays or for neutrons. These are the 150 strongest. Reflections that overlap are listed apart.

| h k l | d (Å) | 2θ (°) | Equivalents | X-ray F (electrons) | X-ray strength (strongest = 100) | Neutron F (fm) | Neutron strength (strongest = 100) |
| --- | --- | --- | --- | --- | --- | --- | --- |
| 0 0 1 | 8.2127 | 10.76 | 2 | 72.3 | 38.1 | 22.4 | 57.9 |
| 0 1 0 | 7.3712 | 12.00 | 2 | 62.2 | 22.6 | 12.0 | 13.4 |
| 0 1 −1 | 6.7451 | 13.12 | 2 | 74.7 | 27.3 | 11.3 | 9.9 |
| 1 0 −1 | 5.1149 | 17.32 | 2 | 34.5 | 3.3 | 13.3 | 7.9 |
| 0 1 1 | 4.7415 | 18.70 | 2 | 42.7 | 4.3 | 6.7 | 1.7 |
| 1 −1 0 | 4.6066 | 19.25 | 2 | 71.7 | 11.5 | 4.6 | 0.8 |
| 0 1 −2 | 4.2560 | 20.85 | 2 | 58.5 | 6.5 | 11.5 | 4.1 |
| 1 1 −1 | 4.2255 | 21.01 | 2 | 42.6 | 3.4 | 13.3 | 5.5 |
| 0 0 2 | 4.1064 | 21.62 | 2 | 21.6 | 0.8 | 14.3 | 6.0 |
| 0 2 −1 | 3.8942 | 22.82 | 2 | 82.7 | 10.7 | 21.7 | 12.3 |
| 1 −1 1 | 3.8734 | 22.94 | 2 | 157.2 | 38.3 | 38.0 | 37.5 |
| 1 0 −2 | 3.8706 | 22.96 | 2 | 254.3 | 100.0 | 62.1 | 100.0 |
| 1 1 0 | 3.8240 | 23.24 | 2 | 47.5 | 3.4 | 8.9 | 2.0 |
| 1 0 1 | 3.7762 | 23.54 | 2 | 187.7 | 51.7 | 49.2 | 60.0 |
| 1 1 −2 | 3.6941 | 24.07 | 2 | 59.5 | 5.0 | 21.3 | 10.7 |
| 0 2 0 | 3.6856 | 24.13 | 2 | 208.1 | 60.3 | 53.1 | 66.4 |
| 0 2 −2 | 3.3726 | 26.41 | 2 | 65.9 | 5.0 | 31.2 | 19.4 |
| 1 −2 0 | 3.3022 | 26.98 | 2 | 93.8 | 9.7 | 24.8 | 11.7 |
| −1 1 2 | 3.2104 | 27.77 | 2 | 106.0 | 11.6 | 20.7 | 7.8 |
| 1 −2 1 | 3.1625 | 28.19 | 2 | 190.7 | 36.5 | 35.2 | 21.6 |
| 0 1 2 | 3.1590 | 28.23 | 2 | 63.8 | 4.1 | 14.3 | 3.6 |
| 1 1 1 | 3.0094 | 29.66 | 2 | 153.9 | 21.3 | 17.0 | 4.6 |
| 1 2 −1 | 3.0069 | 29.69 | 2 | 119.7 | 12.9 | 18.8 | 5.6 |
| 0 2 1 | 3.0022 | 29.73 | 2 | 121.6 | 13.2 | 11.7 | 2.2 |
| −1 2 1 | 2.9738 | 30.03 | 2 | 73.3 | 4.7 | 11.7 | 2.1 |
| 1 −1 2 | 2.9382 | 30.40 | 2 | 40.4 | 1.4 | 18.3 | 5.1 |
| 1 2 −2 | 2.9283 | 30.50 | 2 | 181.7 | 28.0 | 25.3 | 9.6 |
| 0 1 −3 | 2.9100 | 30.70 | 2 | 152.5 | 19.4 | 15.6 | 3.6 |
| 1 1 −3 | 2.8843 | 30.98 | 2 | 74.6 | 4.6 | 9.2 | 1.2 |
| 1 0 −3 | 2.8293 | 31.60 | 2 | 92.7 | 6.7 | 24.0 | 8.1 |
| 1 0 2 | 2.7675 | 32.32 | 2 | 72.0 | 3.9 | 13.7 | 2.5 |
| 0 0 3 | 2.7376 | 32.69 | 2 | 76.8 | 4.3 | 13.7 | 2.5 |
| 1 −2 2 | 2.6928 | 33.24 | 2 | 74.9 | 3.9 | 13.2 | 2.2 |
| 0 2 −3 | 2.6769 | 33.45 | 2 | 123.8 | 10.7 | 3.8 | 0.2 |
| 2 0 −1 | 2.6696 | 33.54 | 2 | 173.8 | 20.9 | 21.7 | 6.0 |
| −2 1 1 | 2.5931 | 34.56 | 2 | 79.4 | 4.1 | 25.2 | 7.6 |
| 1 2 −3 | 2.5624 | 34.99 | 2 | 64.0 | 2.6 | 19.9 | 4.6 |
| 2 −1 0 | 2.5438 | 35.25 | 2 | 60.0 | 2.2 | 19.7 | 4.5 |
| 2 0 0 | 2.5206 | 35.59 | 2 | 93.9 | 5.3 | 24.3 | 6.7 |
| 0 3 −2 | 2.5203 | 35.59 | 2 | 70.3 | 3.0 | 21.0 | 5.0 |
| −1 2 2 | 2.4685 | 36.37 | 2 | 112.1 | 7.3 | 14.6 | 2.3 |
| 2 1 −1 | 2.4344 | 36.89 | 2 | 133.7 | 10.0 | 25.9 | 7.1 |
| 2 1 −2 | 2.4250 | 37.04 | 2 | 89.2 | 4.4 | 33.6 | 11.9 |
| 1 −3 1 | 2.4245 | 37.05 | 2 | 37.2 | 0.8 | 18.6 | 3.6 |
| −2 1 2 | 2.4075 | 37.32 | 2 | 20.8 | 0.2 | 42.1 | 18.4 |
| 1 −3 0 | 2.4036 | 37.38 | 2 | 89.0 | 4.3 | 21.8 | 4.9 |
| 0 2 2 | 2.3707 | 37.92 | 2 | 52.0 | 1.4 | 38.8 | 15.2 |
| 1 1 2 | 2.3434 | 38.38 | 2 | 86.0 | 3.8 | 35.5 | 12.4 |
| 0 1 3 | 2.3212 | 38.76 | 2 | 161.6 | 13.1 | 26.9 | 7.0 |
| 2 −2 0 | 2.3033 | 39.08 | 2 | 86.1 | 3.7 | 28.4 | 7.7 |
| −2 2 1 | 2.2709 | 39.66 | 2 | 134.8 | 8.7 | 17.3 | 2.8 |
| 1 −1 3 | 2.2665 | 39.74 | 2 | 31.5 | 0.5 | 32.4 | 9.7 |
| 1 1 −4 | 2.2543 | 39.96 | 2 | 63.5 | 1.9 | 32.4 | 9.7 |
| 1 −3 2 | 2.2542 | 39.96 | 2 | 70.8 | 2.4 | 35.9 | 11.8 |
| −1 3 1 | 2.2048 | 40.90 | 2 | 90.3 | 3.6 | 30.4 | 8.2 |
| 0 1 −4 | 2.1790 | 41.40 | 2 | 48.8 | 1.0 | 40.3 | 14.0 |
| 2 −2 1 | 2.1682 | 41.62 | 2 | 82.2 | 2.9 | 53.8 | 24.8 |
| 0 3 1 | 2.1606 | 41.77 | 2 | 50.8 | 1.1 | 43.6 | 16.1 |
| 1 2 −4 | 2.1436 | 42.12 | 2 | 43.0 | 0.8 | 45.7 | 17.4 |
| 1 0 3 | 2.1289 | 42.43 | 2 | 20.0 | 0.2 | 29.7 | 7.3 |
| 0 2 −4 | 2.1280 | 42.44 | 2 | 96.6 | 3.8 | 20.7 | 3.5 |
| 2 2 −2 | 2.1128 | 42.77 | 2 | 94.5 | 3.6 | 69.2 | 38.9 |
| −2 1 3 | 2.1035 | 42.96 | 2 | 23.3 | 0.2 | 46.0 | 17.1 |
| −2 2 2 | 2.0897 | 43.26 | 2 | 112.0 | 4.9 | 29.5 | 6.9 |
| 1 3 0 | 2.0546 | 44.04 | 2 | 107.5 | 4.4 | 34.1 | 9.0 |
| 0 0 4 | 2.0532 | 44.07 | 2 | 134.0 | 6.8 | 36.7 | 10.4 |
| −1 2 3 | 2.0212 | 44.81 | 2 | 160.9 | 9.4 | 54.1 | 21.9 |
| 2 1 1 | 1.9801 | 45.79 | 2 | 82.4 | 2.3 | 41.0 | 12.1 |
| 2 −1 2 | 1.9797 | 45.80 | 2 | 221.4 | 17.0 | 69.6 | 35.0 |
| 2 −3 0 | 1.9640 | 46.18 | 2 | 39.2 | 0.5 | 24.1 | 4.1 |
| 2 1 −4 | 1.9550 | 46.41 | 2 | 101.0 | 3.4 | 36.6 | 9.4 |
| 0 4 −2 | 1.9471 | 46.61 | 2 | 175.5 | 10.2 | 76.2 | 40.7 |
| 0 4 −1 | 1.9452 | 46.66 | 2 | 127.9 | 5.4 | 71.4 | 35.7 |
| −1 1 4 | 1.9406 | 46.77 | 2 | 94.1 | 2.9 | 42.3 | 12.4 |
| 2 0 −4 | 1.9353 | 46.91 | 2 | 197.1 | 12.7 | 77.6 | 41.8 |
| −1 3 2 | 1.9317 | 47.00 | 2 | 99.9 | 3.3 | 28.5 | 5.6 |
| 2 −3 1 | 1.9166 | 47.40 | 2 | 148.4 | 7.1 | 59.3 | 23.9 |
| 2 2 0 | 1.9120 | 47.52 | 2 | 144.8 | 6.7 | 52.3 | 18.5 |
| 0 2 3 | 1.9085 | 47.61 | 2 | 30.5 | 0.3 | 41.0 | 11.3 |
| 1 3 −4 | 1.9060 | 47.68 | 2 | 126.0 | 5.0 | 40.0 | 10.8 |
| 1 −4 1 | 1.8998 | 47.84 | 2 | 136.6 | 5.8 | 44.6 | 13.3 |
| 2 0 2 | 1.8881 | 48.16 | 2 | 38.7 | 0.5 | 49.6 | 16.3 |
| 1 −4 0 | 1.8528 | 49.13 | 2 | 170.9 | 8.6 | 51.4 | 17.0 |
| 0 4 −3 | 1.8478 | 49.28 | 2 | 172.7 | 8.7 | 68.1 | 29.6 |
| 2 2 −4 | 1.8470 | 49.30 | 2 | 194.7 | 11.1 | 60.5 | 23.3 |
| −2 2 3 | 1.8452 | 49.35 | 2 | 75.2 | 1.7 | 32.9 | 6.9 |
| 0 4 0 | 1.8428 | 49.42 | 2 | 87.3 | 2.2 | 43.8 | 12.2 |
| 0 1 4 | 1.8238 | 49.97 | 2 | 112.2 | 3.6 | 40.9 | 10.4 |
| 1 3 1 | 1.8215 | 50.04 | 2 | 119.0 | 4.0 | 36.8 | 8.4 |
| 1 1 −5 | 1.8166 | 50.18 | 2 | 150.6 | 6.4 | 19.9 | 2.4 |
| 1 −1 4 | 1.8162 | 50.19 | 2 | 210.6 | 12.5 | 76.6 | 36.3 |
| −2 1 4 | 1.7986 | 50.72 | 2 | 137.2 | 5.2 | 45.9 | 12.8 |
| 1 4 −2 | 1.7853 | 51.12 | 2 | 101.6 | 2.8 | 38.1 | 8.7 |
| 2 −3 2 | 1.7821 | 51.22 | 2 | 130.2 | 4.5 | 31.8 | 6.0 |
| 1 4 −3 | 1.7490 | 52.26 | 2 | 88.3 | 2.0 | 36.0 | 7.5 |
| 1 4 −1 | 1.7402 | 52.55 | 2 | 180.7 | 8.3 | 57.5 | 19.0 |
| 1 0 −5 | 1.7402 | 52.55 | 2 | 52.2 | 0.7 | 39.5 | 8.9 |
| 0 2 −5 | 1.7361 | 52.68 | 2 | 57.4 | 0.8 | 28.3 | 4.6 |
| 2 3 −1 | 1.7252 | 53.04 | 2 | 123.2 | 3.8 | 36.4 | 7.5 |
| 1 −4 3 | 1.7211 | 53.17 | 2 | 38.4 | 0.4 | 40.1 | 9.1 |
| 1 −3 4 | 1.7172 | 53.30 | 2 | 162.9 | 6.5 | 49.6 | 13.8 |
| 3 −1 0 | 1.7133 | 53.44 | 2 | 201.2 | 9.9 | 74.3 | 30.8 |
| 2 1 2 | 1.7083 | 53.61 | 2 | 186.0 | 8.4 | 76.6 | 32.6 |
| 3 0 −3 | 1.7050 | 53.72 | 2 | 220.4 | 11.7 | 84.1 | 39.2 |
| 2 −1 3 | 1.6904 | 54.22 | 2 | 85.2 | 1.7 | 46.6 | 11.8 |
| 0 4 −4 | 1.6863 | 54.36 | 2 | 77.5 | 1.4 | 30.0 | 4.9 |
| 3 0 0 | 1.6804 | 54.57 | 2 | 67.8 | 1.1 | 34.1 | 6.3 |
| 0 4 1 | 1.6800 | 54.58 | 2 | 129.5 | 3.9 | 23.2 | 2.9 |
| 1 3 −5 | 1.6690 | 54.97 | 2 | 127.4 | 3.7 | 51.4 | 14.1 |
| 3 −2 0 | 1.6575 | 55.39 | 2 | 107.7 | 2.6 | 27.3 | 3.9 |
| 2 −4 0 | 1.6511 | 55.62 | 2 | 103.3 | 2.4 | 27.6 | 4.0 |
| 0 3 −5 | 1.6495 | 55.68 | 2 | 81.7 | 1.5 | 27.4 | 3.9 |
| 2 0 −5 | 1.6473 | 55.76 | 2 | 110.2 | 2.7 | 32.1 | 5.4 |
| 1 4 −4 | 1.6446 | 55.86 | 2 | 89.6 | 1.8 | 36.0 | 6.7 |
| 0 0 5 | 1.6425 | 55.93 | 2 | 28.7 | 0.2 | 26.1 | 3.5 |
| 1 2 3 | 1.6158 | 56.94 | 2 | 83.5 | 1.5 | 31.6 | 5.0 |
| 2 3 0 | 1.6078 | 57.25 | 2 | 136.1 | 3.9 | 53.7 | 14.4 |
| 2 −3 3 | 1.6072 | 57.28 | 2 | 79.5 | 1.3 | 34.4 | 5.9 |
| −2 2 4 | 1.6052 | 57.35 | 2 | 101.2 | 2.1 | 49.4 | 12.2 |
| −1 1 5 | 1.5926 | 57.85 | 2 | 157.6 | 5.1 | 58.0 | 16.6 |
| −2 4 1 | 1.5916 | 57.89 | 2 | 110.1 | 2.5 | 46.9 | 10.8 |
| 1 3 2 | 1.5899 | 57.96 | 2 | 161.1 | 5.3 | 56.8 | 15.8 |
| 3 −2 1 | 1.5730 | 58.64 | 2 | 91.4 | 1.6 | 39.6 | 7.6 |
| 3 1 0 | 1.5724 | 58.67 | 2 | 154.0 | 4.7 | 32.7 | 5.1 |
| 3 1 −4 | 1.5709 | 58.73 | 2 | 87.7 | 1.5 | 29.7 | 4.3 |
| 1 −4 4 | 1.5573 | 59.29 | 2 | 102.7 | 2.0 | 28.0 | 3.7 |
| 1 1 4 | 1.5534 | 59.46 | 2 | 134.0 | 3.4 | 55.6 | 14.6 |
| −3 2 3 | 1.5406 | 60.00 | 2 | 161.4 | 4.9 | 60.5 | 17.0 |
| −2 1 5 | 1.5395 | 60.05 | 2 | 65.2 | 0.8 | 35.3 | 5.8 |
| 1 −2 5 | 1.5257 | 60.65 | 2 | 108.8 | 2.2 | 44.3 | 9.0 |
| 2 4 −3 | 1.5082 | 61.43 | 2 | 147.6 | 3.9 | 36.1 | 5.9 |
| 1 −1 5 | 1.5054 | 61.56 | 2 | 116.6 | 2.4 | 51.7 | 12.0 |
| 1 4 −5 | 1.5038 | 61.63 | 2 | 146.5 | 3.8 | 50.2 | 11.3 |
| −2 4 2 | 1.4869 | 62.40 | 2 | 170.6 | 5.0 | 67.6 | 20.0 |
| 1 −3 5 | 1.4829 | 62.59 | 2 | 77.2 | 1.0 | 41.2 | 7.4 |
| 2 1 3 | 1.4745 | 62.99 | 2 | 139.0 | 3.3 | 52.3 | 11.8 |
| 1 5 −2 | 1.4625 | 63.56 | 2 | 89.6 | 1.3 | 39.0 | 6.5 |
| 1 5 −3 | 1.4595 | 63.71 | 2 | 36.0 | 0.2 | 40.0 | 6.8 |
| 0 1 −6 | 1.4365 | 64.86 | 2 | 128.5 | 2.6 | 33.4 | 4.6 |
| 3 0 −5 | 1.4352 | 64.92 | 2 | 58.2 | 0.5 | 44.2 | 8.1 |
| 1 5 −1 | 1.4210 | 65.65 | 2 | 88.6 | 1.2 | 42.7 | 7.4 |
| −3 2 4 | 1.4145 | 65.99 | 2 | 106.5 | 1.7 | 30.8 | 3.8 |
| 2 −5 1 | 1.4118 | 66.13 | 2 | 116.5 | 2.1 | 34.2 | 4.7 |
| 3 2 −5 | 1.3997 | 66.78 | 2 | 67.8 | 0.7 | 40.4 | 6.5 |
| 2 −5 0 | 1.3986 | 66.84 | 2 | 16.6 | 0.0 | 37.0 | 5.4 |
| 2 0 4 | 1.3838 | 67.65 | 2 | 48.8 | 0.3 | 30.2 | 3.6 |
| 0 3 4 | 1.3635 | 68.80 | 2 | 134.2 | 2.5 | 30.8 | 3.6 |
| 3 −4 1 | 1.3624 | 68.86 | 2 | 75.6 | 0.8 | 31.2 | 3.7 |
| 0 5 −5 | 1.3490 | 69.64 | 2 | 139.5 | 2.6 | 57.7 | 12.5 |
| −1 1 6 | 1.3452 | 69.87 | 2 | 120.3 | 2.0 | 49.9 | 9.3 |

### Limits

Texture, absorption, anomalous scattering and diffuse scattering are left out. The neutron pattern is the nuclei's alone, with no magnetic lines. No separate long-range electric term is added to the phonons, so the splitting of longitudinal from transverse optical modes is missing at Γ and rough near it.

DFT did not finish relaxing S25, so its peaks' angles, and their shifts in the learned potential's cell, are for a cell that isn't at DFT's minimum.

## Local structure and the atoms' vibrations of polymorph S25

The phonons here are calculated in the learned interatomic potential that was used for the structure search.

Total scattering and X-ray absorption fine structure see distances between atoms, blurred by vibration. Neighbours tend to move together, so the blur is less than their separate motions would give. For two atoms joined by the unit vector d, the mean square relative displacement is σ² = d·U₁·d + d·U₂·d − 2⟨(d·u₁)(d·u₂)⟩, where U is an atom's own mean square displacement and the last term is summed over all the phonons with their phases.

### Polymorph S25

The phonons are the learned potential's, from a supercell of 3200 atoms and a mesh of 12×8×8 wave vectors. Distances are those of its static structure, with no thermal expansion.

#### Near contacts

Each row is a set of contacts that symmetry makes equal, in the first shell of its two elements. Two elements are listed if their shortest distance is within 1.25 times the larger of their nearest-neighbour distances. A shell ends at the widest gap in their distances that begins within 1.35 times the shortest. σ² is in Å². The last column is the share of the two atoms' separate motion at 300 K that their moving together removes.

| Pair | Length (Å) | In the primitive cell | σ² at 20 K | σ² at 100 K | σ² at 200 K | σ² at 300 K | σ² at 450 K | σ² at 600 K | Correlation |
| --- | --- | --- | --- | --- | --- | --- | --- | --- | --- |
| Ge–F | 1.760 | 1 | 0.0018 | 0.0018 | 0.0019 | 0.0020 | 0.0025 | 0.0030 | 82% |
| Ge–F | 1.772 | 1 | 0.0019 | 0.0019 | 0.0020 | 0.0022 | 0.0027 | 0.0033 | 83% |
| Ge–F | 1.773 | 1 | 0.0019 | 0.0019 | 0.0020 | 0.0023 | 0.0028 | 0.0034 | 89% |
| Ge–F | 1.777 | 1 | 0.0019 | 0.0019 | 0.0020 | 0.0022 | 0.0026 | 0.0032 | 87% |
| Ge–F | 1.777 | 1 | 0.0019 | 0.0019 | 0.0020 | 0.0022 | 0.0027 | 0.0033 | 85% |
| Ge–F | 1.783 | 1 | 0.0019 | 0.0019 | 0.0020 | 0.0023 | 0.0028 | 0.0033 | 86% |
| Ge–F | 1.786 | 1 | 0.0019 | 0.0020 | 0.0021 | 0.0023 | 0.0028 | 0.0034 | 83% |
| Ge–F | 1.795 | 1 | 0.0020 | 0.0020 | 0.0021 | 0.0024 | 0.0029 | 0.0036 | 82% |
| Ge–F | 1.796 | 1 | 0.0020 | 0.0020 | 0.0021 | 0.0024 | 0.0029 | 0.0036 | 84% |
| Ge–F | 1.799 | 1 | 0.0021 | 0.0021 | 0.0022 | 0.0025 | 0.0031 | 0.0038 | 87% |
| Ge–F | 1.803 | 1 | 0.0020 | 0.0020 | 0.0022 | 0.0025 | 0.0031 | 0.0038 | 81% |
| Ge–F | 1.833 | 1 | 0.0022 | 0.0022 | 0.0024 | 0.0027 | 0.0034 | 0.0042 | 93% |
| Ge–F | 1.839 | 1 | 0.0022 | 0.0023 | 0.0025 | 0.0029 | 0.0038 | 0.0047 | 74% |
| Ge–F | 1.881 | 1 | 0.0025 | 0.0025 | 0.0028 | 0.0034 | 0.0044 | 0.0055 | 91% |
| Ge–F | 1.891 | 1 | 0.0026 | 0.0026 | 0.0030 | 0.0036 | 0.0047 | 0.0059 | 87% |
| La–F | 2.305 | 1 | 0.0028 | 0.0029 | 0.0035 | 0.0043 | 0.0059 | 0.0076 | 74% |
| La–F | 2.329 | 1 | 0.0027 | 0.0028 | 0.0035 | 0.0044 | 0.0060 | 0.0077 | 74% |
| La–F | 2.374 | 1 | 0.0033 | 0.0036 | 0.0046 | 0.0061 | 0.0085 | 0.0110 | 67% |
| La–F | 2.422 | 1 | 0.0031 | 0.0035 | 0.0046 | 0.0061 | 0.0085 | 0.0111 | 60% |
| La–F | 2.438 | 1 | 0.0027 | 0.0032 | 0.0044 | 0.0059 | 0.0082 | 0.0107 | 56% |
| La–F | 2.489 | 1 | 0.0035 | 0.0038 | 0.0051 | 0.0068 | 0.0095 | 0.0124 | 65% |
| La–F | 2.529 | 1 | 0.0032 | 0.0041 | 0.0060 | 0.0083 | 0.0118 | 0.0155 | 50% |
| La–F | 2.634 | 1 | 0.0043 | 0.0053 | 0.0078 | 0.0108 | 0.0156 | 0.0205 | 38% |
| La–F | 2.750 | 1 | 0.0049 | 0.0076 | 0.0127 | 0.0182 | 0.0268 | 0.0354 | 16% |
| Yb–F | 2.139 | 1 | 0.0026 | 0.0027 | 0.0031 | 0.0039 | 0.0052 | 0.0067 | 76% |
| Yb–F | 2.139 | 1 | 0.0026 | 0.0026 | 0.0031 | 0.0038 | 0.0051 | 0.0065 | 78% |
| Yb–F | 2.152 | 1 | 0.0027 | 0.0029 | 0.0034 | 0.0043 | 0.0059 | 0.0075 | 72% |
| Yb–F | 2.157 | 1 | 0.0026 | 0.0027 | 0.0032 | 0.0040 | 0.0054 | 0.0069 | 81% |
| Yb–F | 2.177 | 1 | 0.0026 | 0.0028 | 0.0034 | 0.0043 | 0.0058 | 0.0074 | 73% |
| Yb–F | 2.200 | 1 | 0.0028 | 0.0031 | 0.0040 | 0.0051 | 0.0071 | 0.0091 | 66% |
| Yb–F | 2.204 | 1 | 0.0025 | 0.0027 | 0.0034 | 0.0043 | 0.0058 | 0.0075 | 71% |
| Yb–F | 2.221 | 1 | 0.0032 | 0.0034 | 0.0044 | 0.0057 | 0.0080 | 0.0103 | 66% |
| Yb–F | 2.237 | 1 | 0.0027 | 0.0030 | 0.0039 | 0.0050 | 0.0070 | 0.0090 | 68% |
| Yb–F | 2.244 | 1 | 0.0026 | 0.0029 | 0.0038 | 0.0050 | 0.0069 | 0.0089 | 62% |
| Yb–F | 2.250 | 1 | 0.0027 | 0.0031 | 0.0042 | 0.0056 | 0.0078 | 0.0101 | 60% |
| Yb–F | 2.324 | 1 | 0.0029 | 0.0036 | 0.0052 | 0.0070 | 0.0099 | 0.0129 | 50% |
| Yb–F | 2.344 | 1 | 0.0030 | 0.0037 | 0.0052 | 0.0070 | 0.0098 | 0.0128 | 44% |
| Yb–F | 2.355 | 1 | 0.0035 | 0.0044 | 0.0065 | 0.0089 | 0.0128 | 0.0168 | 58% |
| Yb–F | 2.414 | 1 | 0.0035 | 0.0050 | 0.0078 | 0.0109 | 0.0158 | 0.0208 | 28% |
| Yb–F | 2.424 | 1 | 0.0048 | 0.0062 | 0.0096 | 0.0135 | 0.0197 | 0.0259 | 29% |

Where a shell is narrow, a measurement sees its thermal σ² and the static variance of its lengths added together. By kind, and split at any gap of over 0.2 Å, these are:

| Pair | Contacts in the primitive cell | Mean length (Å) | Static variance (Å²) | Thermal σ² at 20 K (Å²) | At 300 K | Range of lengths (Å) | Range of σ² at 300 K |
| --- | --- | --- | --- | --- | --- | --- | --- |
| Ge–F | 15 | 1.804 | 0.0015 | 0.0021 | 0.0025 | 1.760 to 1.891 | 0.0020 to 0.0036 |
| La–F | 9 | 2.474 | 0.0187 | 0.0034 | 0.0079 | 2.305 to 2.750 | 0.0043 to 0.0182 |
| Yb–F | 16 | 2.249 | 0.0085 | 0.0030 | 0.0061 | 2.139 to 2.424 | 0.0038 to 0.0135 |

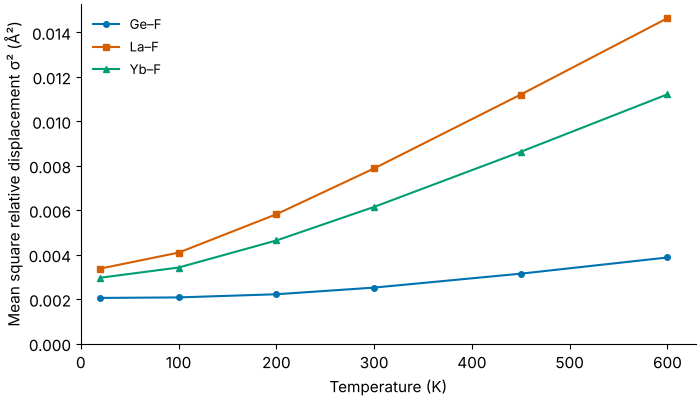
The mean σ² of each kind of near contact in S25. A stiff bond has a small value that rises slowly.

#### Pair distribution

Every pair within 13.5 Å adds a Gaussian of variance σ² at its distance. With ρᵢⱼ(r) the pairs of two elements per Å and per atom, each counted from both of its atoms, ρ the atoms per Å³ and w an element's weight, G(r) = Σ wᵢ·wⱼ·ρᵢⱼ(r)/(⟨w⟩²·r) − 4πr·ρ. Here ρ = 1/13.797. For X-rays w is taken as the atomic number, and for neutrons it is the natural element's scattering length in pymatgen's table. At 300 K, in 1/Å²:

| r (Å) | X-rays | neutrons |
| --- | --- | --- |
| 1.20 | −1.09 | −1.09 |
| 1.30 | −1.18 | −1.18 |
| 1.40 | −1.28 | −1.28 |
| 1.50 | −1.37 | −1.37 |
| 1.60 | −1.45 | −1.45 |
| 1.70 | −0.68 | −0.45 |
| 1.80 | 2.08 | 3.08 |
| 1.90 | −0.81 | −0.56 |
| 2.00 | −1.59 | −1.59 |
| 2.10 | 0.19 | −0.06 |
| 2.20 | 2.08 | 1.57 |
| 2.30 | 1.34 | 0.94 |
| 2.40 | 0.74 | 1.25 |
| 2.50 | 0.17 | 2.02 |
| 2.60 | −0.72 | 1.25 |
| 2.70 | −1.32 | 0.33 |
| 2.80 | −1.62 | −0.08 |
| 2.90 | −1.91 | −0.62 |
| 3.00 | −2.18 | −1.30 |
| 3.10 | −2.39 | −1.83 |
| 3.20 | −2.54 | −2.17 |
| 3.30 | −2.62 | −2.30 |
| 3.40 | −2.51 | −2.20 |
| 3.50 | −1.71 | −1.44 |
| 3.60 | −0.75 | −0.50 |
| 3.70 | 1.46 | 0.30 |
| 3.80 | 4.69 | 1.45 |
| 3.90 | 4.64 | 1.44 |
| 4.00 | 3.53 | 1.09 |
| 4.10 | 1.47 | 0.74 |
| 4.20 | 1.04 | 1.00 |
| 4.30 | 1.13 | 1.14 |
| 4.40 | 1.02 | 0.96 |
| 4.50 | 0.04 | 0.52 |
| 4.60 | −0.24 | 0.39 |
| 4.70 | 0.26 | 0.45 |
| 4.80 | 0.21 | 0.20 |
| 4.90 | −0.45 | −0.09 |
| 5.00 | −0.78 | −0.09 |
| 5.10 | −0.86 | −0.02 |
| 5.20 | −0.65 | −0.03 |
| 5.30 | 0.35 | 0.15 |
| 5.40 | 0.64 | 0.24 |
| 5.50 | −0.36 | −0.03 |
| 5.60 | −1.02 | −0.33 |
| 5.70 | −1.29 | −0.51 |
| 5.80 | −1.18 | −0.47 |
| 5.90 | −0.06 | −0.31 |
| 6.00 | 1.71 | −0.02 |
| 6.10 | 1.82 | 0.09 |
| 6.20 | 0.14 | −0.11 |
| 6.30 | −0.65 | −0.22 |
| 6.40 | −0.83 | −0.41 |
| 6.50 | −1.18 | −0.58 |
| 6.60 | −0.65 | −0.30 |
| 6.70 | 0.06 | 0.07 |
| 6.80 | −0.26 | −0.01 |
| 6.90 | −1.01 | −0.39 |
| 7.00 | −1.33 | −0.62 |
| 7.10 | −1.31 | −0.59 |
| 7.20 | −1.09 | −0.52 |
| 7.30 | −0.91 | −0.61 |
| 7.40 | −0.96 | −0.82 |
| 7.50 | −1.30 | −0.91 |
| 7.60 | −1.52 | −0.70 |
| 7.70 | −0.71 | −0.06 |
| 7.80 | 1.22 | 0.88 |
| 7.90 | 2.85 | 1.51 |
| 8.00 | 2.55 | 1.37 |

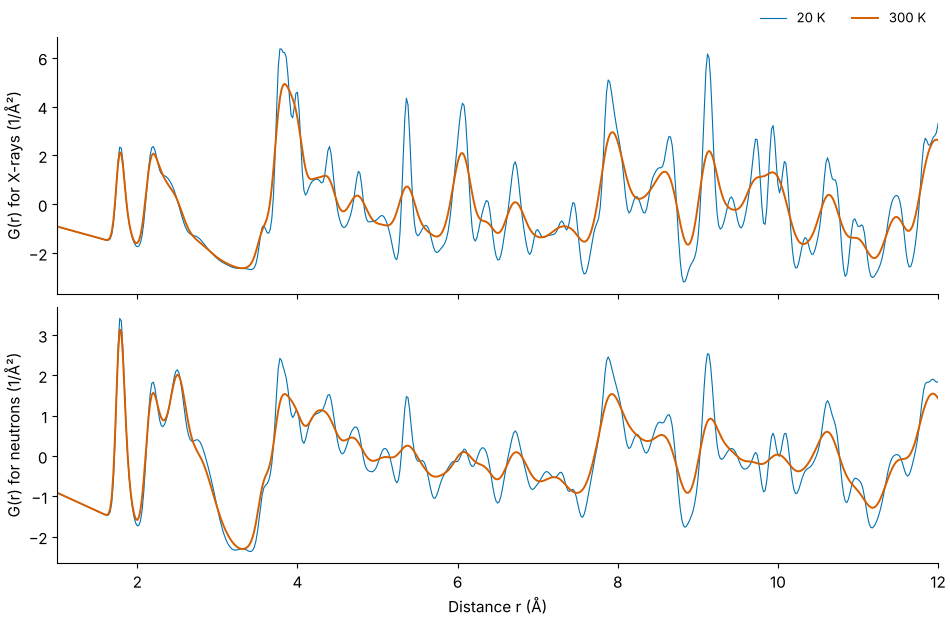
The reduced pair distribution function of S25 at 20 and 300 K, weighted for X-rays and for neutrons. The peaks' widths come from harmonic vibration alone, with no instrument's blur.

#### Kinetic energies and isotopes

An atom's kinetic energy K is half of its share of every mode's energy, and its mean force constant is its mass times its mean square angular frequency. K exceeds the classical 3kT/2 by an amount that, when hot, goes as the force constant over the mass, so among one element's sites the stiffest draws the heavy isotopes most. Modes too soft to count elsewhere are given their classical energy here. For a nominal isotope one unit heavier than the element's mean mass m, whether or not it has one, ln β = (K/kT − 3/2)/(m + 1), to first order in the mass. For the first site below at 300 K that is (46.281/25.852 − 1.5)/(19.00 + 1) = 14.51×10⁻³. Between two phases at equilibrium the difference of their 1000 ln β is the vibrational part of the fractionation, per thousand. In the heaviest elements the nucleus's size matters more.

| Element | Atoms | Nearest neighbour (Å) | K at 20 K (meV) | K at 300 K | K at 600 K | Force constant (N/m) | 1000 ln β at 300 K | At 600 K |
| --- | --- | --- | --- | --- | --- | --- | --- | --- |
| F | 1 | 2.139 | 28.377 | 46.281 | 81.465 | 119 | 14.51 | 3.78 |
| F | 1 | 1.783 | 32.453 | 49.218 | 83.144 | 173 | 20.19 | 5.40 |
| F | 1 | 1.796 | 31.753 | 48.947 | 83.007 | 169 | 19.67 | 5.27 |
| F | 1 | 2.139 | 26.787 | 45.852 | 81.246 | 113 | 13.68 | 3.57 |
| F | 1 | 1.799 | 31.037 | 48.401 | 82.687 | 158 | 18.61 | 4.96 |
| F | 1 | 1.839 | 32.564 | 48.957 | 82.966 | 167 | 19.69 | 5.23 |
| F | 1 | 1.786 | 30.206 | 48.421 | 82.740 | 160 | 18.65 | 5.01 |
| F | 1 | 1.833 | 28.080 | 47.236 | 82.053 | 139 | 16.36 | 4.35 |
| F | 1 | 2.152 | 26.118 | 45.223 | 80.898 | 102 | 12.47 | 3.23 |
| F | 1 | 1.772 | 30.938 | 48.581 | 82.823 | 163 | 18.96 | 5.09 |
| F | 1 | 1.881 | 27.567 | 46.464 | 81.602 | 124 | 14.87 | 3.91 |
| F | 1 | 1.803 | 31.775 | 48.950 | 83.006 | 169 | 19.68 | 5.27 |
| F | 1 | 1.891 | 27.090 | 46.111 | 81.406 | 118 | 14.18 | 3.72 |
| F | 1 | 1.760 | 31.558 | 49.185 | 83.193 | 175 | 20.13 | 5.45 |
| F | 1 | 1.777 | 33.268 | 49.851 | 83.527 | 185 | 21.42 | 5.77 |
| F | 1 | 1.773 | 30.432 | 48.454 | 82.748 | 161 | 18.72 | 5.02 |
| F | 1 | 1.795 | 31.761 | 48.951 | 83.009 | 169 | 19.68 | 5.27 |
| F | 1 | 2.200 | 27.382 | 45.873 | 81.254 | 113 | 13.72 | 3.58 |
| F | 1 | 1.777 | 30.257 | 48.447 | 82.753 | 161 | 18.70 | 5.03 |
| Ge | 1 | 1.760 | 30.380 | 48.769 | 82.941 | 638 | 5.25 | 1.41 |
| Ge | 1 | 1.833 | 17.143 | 42.746 | 79.638 | 244 | 2.08 | 0.55 |
| Ge | 1 | 1.772 | 30.597 | 48.640 | 82.850 | 626 | 5.18 | 1.39 |
| La | 1 | 2.305 | 13.780 | 40.908 | 78.646 | 242 | 0.59 | 0.15 |
| Yb | 1 | 2.139 | 12.968 | 40.762 | 78.573 | 282 | 0.44 | 0.11 |
| Yb | 1 | 2.157 | 12.940 | 40.710 | 78.544 | 273 | 0.43 | 0.11 |

### Limits

The motion is harmonic, so the peaks are symmetric. These values have no error bar of their own. The potential has no spins, so magnetic order, its heat capacity and its coupling to the lattice are left out. No separate long-range electric term is added to the phonons, so the splitting of longitudinal from transverse optical modes is missing at Γ and rough near it.
